# Simulated properties of SbWS4F, polymorph S7

The nominal charges in SbWS4F are Sb +3, W +6, S -2 and F -1. A structure search gave the polymorphs and their orderings their names. “The learned potential” is the interatomic potential of that search. Our DFT code, like VASP, is a plane-wave DFT code. These logs supplement a report on the compound, whose other calculations supply the inputs that aren't derived here.

S7, an ordered state, as relaxed in r²SCAN+rVV10 with no U, in fractional coordinates:
P1; a 5.504, b 9.447, c 17.923, α 86.4, β 82.9, γ 89.4
Sb 0.449 0.766 0.460
Sb 0.799 0.491 0.622
Sb 0.687 0.275 0.392
Sb 0.182 0.475 0.277
Sb 0.279 0.267 0.728
Sb 0.935 0.990 0.560
W 0.099 0.986 0.009
W 0.599 0.486 0.008
W 0.099 0.320 0.008
W 0.599 0.820 0.009
W 0.098 0.653 0.008
W 0.598 0.153 0.008
S 0.298 0.726 0.300
S 0.037 0.423 0.410
S 0.710 0.613 0.745
S 0.877 0.974 0.270
S 0.604 0.391 0.271
S 0.833 0.294 0.718
S 0.024 0.140 0.319
S 0.351 0.049 0.653
S 0.897 0.144 0.096
S 0.397 0.977 0.097
S 0.467 0.996 0.921
S 0.966 0.830 0.921
S 0.897 0.476 0.096
S 0.468 0.330 0.920
S 0.319 0.885 0.735
S 0.942 0.795 0.333
S 0.370 0.415 0.614
S 0.684 0.827 0.744
S 0.396 0.310 0.096
S 0.897 0.809 0.097
S 0.967 0.162 0.920
S 0.466 0.664 0.921
S 0.397 0.642 0.096
S 0.968 0.497 0.919
F 0.558 0.755 0.561
F 0.503 0.563 0.461
F 0.114 0.735 0.510
F 0.756 0.987 0.473
F 0.904 0.194 0.549
F 0.236 0.006 0.490
Sb has 3 S/F at 1.94–2.54 Å (uncounted ones from 2.60); W has 6 S at 2.39–2.41 Å; S–S contacts of 2.03–2.10 Å.
By those neighbours, the Sb polyhedra share corners with one another and form isolated groups and chains; the W polyhedra share edges with one another and form sheets. All the bonds between cations and anions together form isolated groups, chains and sheets.

A calculation below may use another cell or other axes, or relax the structure again.

## Charges and bonding of SbWS4F in polymorph S7

It is one ordered structure, in space group P1.

Bader's analysis divides space at the surfaces across which the electron density has no gradient, so that each nucleus has a basin. The basins were found in the density of all electrons, rebuilt from the projector-augmented waves, with the weights of Yu and Trinkle in critic2. The smooth valence density was then added up in them, since a grid can't resolve the cusps at the nuclei.

The cell has 42 atoms, and these vectors in Å, which fix the axes x, y and z and all fractional coordinates: a₁ = (5.5036, 0.0012, 0.0050); a₂ = (0.0956, 9.4467, -0.0027); a₃ = (2.1853, 1.1003, 17.7557). The density is that of r²SCAN+rVV10 in VASP at 600 eV, on a 3×2×1 mesh of k-points, and is tabulated on a grid of 80×144×270 points.

```
       N       E                     dE             d eps       ncg     rms          rms(c)
DAV:   1    -0.712852127178E+03   -0.71285E+03   -0.11321E+01  3112   0.183E+01    0.727E+01
DAV:   2    -0.712901563281E+03   -0.49436E-01   -0.14630E+00  3416   0.109E+01    0.477E+01
DAV:   3    -0.712912743601E+03   -0.11180E-01   -0.73095E-01  3472   0.898E+00    0.596E+00
DAV:   4    -0.712881606649E+03    0.31137E-01   -0.30949E-01  3360   0.446E+00    0.984E-01
DAV:   5    -0.712878420784E+03    0.31859E-02   -0.10071E-01  3464   0.178E+00    0.542E-01
DAV:   6    -0.712878340591E+03    0.80193E-04   -0.12091E-02  3360   0.458E-01    0.322E-01
DAV:   7    -0.712878148632E+03    0.19196E-03   -0.29029E-03  3200   0.278E-01    0.238E-01
DAV:   8    -0.712878053787E+03    0.94845E-04   -0.12075E-03  3024   0.183E-01    0.920E-02
DAV:   9    -0.712878078128E+03   -0.24342E-04   -0.51377E-04  2656   0.937E-02    0.473E-02
DAV:  10    -0.712878061834E+03    0.16295E-04   -0.11790E-04  1712   0.863E-02    0.218E-02
DAV:  11    -0.712878064146E+03   -0.23123E-05   -0.13342E-04  2160   0.813E-02    0.108E-02
DAV:  12    -0.712878065489E+03   -0.13429E-05   -0.19426E-05  1408   0.553E-02
   1 F= -.71287807E+03 E0= -.71287807E+03  d E =-.972066E-11
```

This is critic2's table, with the atoms in order of atomic number. Volumes are in bohr³, each of 0.14818 Å³. The last column has the valence electrons in each basin, and the columns cp, ncp and mult, which label the sites, aren't used. Nor are Pop and Lap, the sums of the whole density and its Laplacian, which the cusps spoil.

```
* Integrated atomic properties
# Integrable properties 1 to 4
# Id   cp   ncp   Name  Z   mult     Volume            Pop             Lap          electrons
  1    1    1      F    9   --   1.08134848E+02  9.69507282E+00  1.35850942E+00  7.75709886E+00
  2    2    2      F    9   --   1.07718907E+02  9.73822236E+00 -6.37092795E-02  7.75524788E+00
  3    3    3      F    9   --   1.10391101E+02  9.79733016E+00  1.04240004E-01  7.75227145E+00
  4    4    4      F    9   --   9.72950207E+01  9.71106074E+00 -1.71669745E-01  7.75657121E+00
  5    5    5      F    9   --   1.11408996E+02  9.76556873E+00  1.53707760E-01  7.75300649E+00
  6    6    6      F    9   --   1.08552679E+02  9.81236299E+00  6.70189729E-02  7.74606479E+00
  7    7    7      S    16  --   1.95759512E+02  1.63468432E+01 -1.43897782E-01  6.42513358E+00
  8    8    8      S    16  --   1.99427373E+02  1.69776425E+01 -4.19384664E-01  6.73216272E+00
  9    9    9      S    16  --   2.07356222E+02  1.65568788E+01  4.60400746E+00  6.32792524E+00
  10   10   10     S    16  --   1.88848452E+02  1.62089402E+01 -7.36167579E-01  5.98898294E+00
  11   11   11     S    16  --   2.08332427E+02  1.64789636E+01 -1.37994008E+00  6.82506419E+00
  12   12   12     S    16  --   2.01394374E+02  1.65374934E+01 -1.46886530E-01  6.82813984E+00
  13   13   13     S    16  --   2.01289313E+02  1.69679051E+01  6.79028944E-02  6.38721149E+00
  14   14   14     S    16  --   1.75737067E+02  1.66763968E+01 -7.98714981E-02  6.41031337E+00
  15   15   15     S    16  --   1.47778723E+02  1.68170384E+01 -5.04511101E+00  6.69984968E+00
  16   16   16     S    16  --   1.60174809E+02  1.64792993E+01  4.00659044E-01  6.69838958E+00
  17   17   17     S    16  --   1.50230822E+02  1.62186553E+01 -7.09340830E-01  6.71173289E+00
  18   18   18     S    16  --   1.47267318E+02  1.62673732E+01 -1.02736299E+00  6.70365786E+00
  19   19   19     S    16  --   1.40934096E+02  1.65092097E+01 -1.30360763E+00  6.71000781E+00
  20   20   20     S    16  --   1.47505359E+02  1.62137044E+01 -6.01317493E+00  6.72052549E+00
  21   21   21     S    16  --   1.89457495E+02  1.54978499E+01 -3.74303575E-01  6.02436981E+00
  22   22   22     S    16  --   1.67702217E+02  1.57775966E+01  2.67129765E-01  6.05878407E+00
  23   23   23     S    16  --   2.10385961E+02  1.65477686E+01  5.04971579E-01  6.75916995E+00
  24   24   24     S    16  --   1.70840783E+02  1.64602897E+01  4.00846854E-01  6.03926302E+00
  25   25   25     S    16  --   1.47667478E+02  1.64421034E+01 -1.14480757E+01  6.71428718E+00
  26   26   26     S    16  --   1.55002277E+02  1.64128265E+01 -4.31548879E-01  6.70803421E+00
  27   27   27     S    16  --   1.51259996E+02  1.62793145E+01 -7.55551266E+00  6.73234890E+00
  28   28   28     S    16  --   1.40337454E+02  1.63461082E+01 -2.46576423E+00  6.69932078E+00
  29   29   29     S    16  --   1.44575111E+02  1.66050424E+01 -1.38648258E-01  6.72955074E+00
  30   30   30     S    16  --   1.56608595E+02  1.62704656E+01 -3.47585568E+00  6.70895733E+00
  31   31   31     Sb   51  --   1.27300609E+02  4.80722903E+01 -1.18686021E+00  1.28495298E+01
  32   32   32     Sb   51  --   1.71302757E+02  5.55111618E+01 -4.29978702E-01  1.36821015E+01
  33   33   33     Sb   51  --   1.87261742E+02  4.85754952E+01 -1.17566023E-01  1.36859060E+01
  34   34   34     Sb   51  --   1.62601612E+02  4.75692082E+01  4.21249279E-01  1.37530115E+01
  35   35   35     Sb   51  --   1.79914145E+02  4.76884513E+01  8.01066561E+00  1.37553988E+01
  36   36   36     Sb   51  --   1.34259688E+02  4.69960920E+01  9.39182661E-02  1.28876955E+01
  37   37   37     W    74  --   8.63064618E+01  7.30202335E+01  2.10555135E+00  1.25882025E+01
  38   38   38     W    74  --   8.61428800E+01  1.07274611E+02  9.44198931E+00  1.25871463E+01
  39   39   39     W    74  --   8.61215319E+01  1.87048918E+02  3.24783622E+00  1.25877518E+01
  40   40   40     W    74  --   8.61890727E+01  7.25314994E+01  2.28759801E+00  1.25865050E+01
  41   41   41     W    74  --   8.60264206E+01  7.60817407E+01  7.71214635E+00  1.25855866E+01
  42   42   42     W    74  --   8.61979949E+01  7.77950116E+01  3.61429035E+00  1.25877268E+01
------------------------------------------------------------------------------------------------
  Sum                            6.22899970E+03  1.34058004E+03  2.07447393E-11  3.60000005E+02
```

critic2 took 14.1 s, reading the grids included, with 16 threads (Intel(R) Xeon(R) Processor @ 2.80GHz).

The basins hold 360.000 of the cell's 360 valence electrons, and fill 923.04 of its 923.04 Å³. An atom's charge is the valence count that the calculation gives it, less the electrons N in its basin. Its radius is that of a sphere of the basin's volume.

| Site | Atoms | Fractional position | Valence | N | Charge (e) | Volume (Å³) | Radius (Å) |
| --- | --- | --- | --- | --- | --- | --- | --- |
| Sb1 | 1 | 0.449 0.766 0.460 | 15 | 12.850 | +2.150 | 18.86 | 1.65 |
| Sb2 | 1 | 0.799 0.491 0.622 | 15 | 13.682 | +1.318 | 25.38 | 1.82 |
| Sb3 | 1 | 0.687 0.275 0.392 | 15 | 13.686 | +1.314 | 27.75 | 1.88 |
| Sb4 | 1 | 0.182 0.475 0.277 | 15 | 13.753 | +1.247 | 24.10 | 1.79 |
| Sb5 | 1 | 0.279 0.267 0.728 | 15 | 13.755 | +1.245 | 26.66 | 1.85 |
| Sb6 | 1 | 0.935 0.990 0.560 | 15 | 12.888 | +2.112 | 19.90 | 1.68 |
| W1 | 1 | 0.099 0.986 0.009 | 14 | 12.588 | +1.412 | 12.79 | 1.45 |
| W2 | 1 | 0.599 0.486 0.008 | 14 | 12.587 | +1.413 | 12.77 | 1.45 |
| W3 | 1 | 0.099 0.320 0.008 | 14 | 12.588 | +1.412 | 12.76 | 1.45 |
| W4 | 1 | 0.599 0.820 0.009 | 14 | 12.586 | +1.414 | 12.77 | 1.45 |
| W5 | 1 | 0.098 0.653 0.008 | 14 | 12.586 | +1.414 | 12.75 | 1.45 |
| W6 | 1 | 0.598 0.153 0.008 | 14 | 12.588 | +1.412 | 12.77 | 1.45 |
| S1 | 1 | 0.298 0.726 0.300 | 6 | 6.425 | -0.425 | 29.01 | 1.91 |
| S2 | 1 | 0.037 0.423 0.410 | 6 | 6.732 | -0.732 | 29.55 | 1.92 |
| S3 | 1 | 0.710 0.613 0.745 | 6 | 6.328 | -0.328 | 30.73 | 1.94 |
| S4 | 1 | 0.877 0.974 0.270 | 6 | 5.989 | +0.011 | 27.98 | 1.88 |
| S5 | 1 | 0.604 0.391 0.271 | 6 | 6.825 | -0.825 | 30.87 | 1.95 |
| S6 | 1 | 0.833 0.294 0.718 | 6 | 6.828 | -0.828 | 29.84 | 1.92 |
| S7 | 1 | 0.024 0.140 0.319 | 6 | 6.387 | -0.387 | 29.83 | 1.92 |
| S8 | 1 | 0.351 0.049 0.653 | 6 | 6.410 | -0.410 | 26.04 | 1.84 |
| S9 | 1 | 0.897 0.144 0.096 | 6 | 6.700 | -0.700 | 21.90 | 1.74 |
| S10 | 1 | 0.397 0.977 0.097 | 6 | 6.698 | -0.698 | 23.74 | 1.78 |
| S11 | 1 | 0.467 0.996 0.921 | 6 | 6.712 | -0.712 | 22.26 | 1.75 |
| S12 | 1 | 0.966 0.830 0.921 | 6 | 6.704 | -0.704 | 21.82 | 1.73 |
| S13 | 1 | 0.897 0.476 0.096 | 6 | 6.710 | -0.710 | 20.88 | 1.71 |
| S14 | 1 | 0.468 0.330 0.920 | 6 | 6.721 | -0.721 | 21.86 | 1.73 |
| S15 | 1 | 0.319 0.885 0.735 | 6 | 6.024 | -0.024 | 28.07 | 1.89 |
| S16 | 1 | 0.942 0.795 0.333 | 6 | 6.059 | -0.059 | 24.85 | 1.81 |
| S17 | 1 | 0.370 0.415 0.614 | 6 | 6.759 | -0.759 | 31.18 | 1.95 |
| S18 | 1 | 0.684 0.827 0.744 | 6 | 6.039 | -0.039 | 25.32 | 1.82 |
| S19 | 1 | 0.396 0.310 0.096 | 6 | 6.714 | -0.714 | 21.88 | 1.74 |
| S20 | 1 | 0.897 0.809 0.097 | 6 | 6.708 | -0.708 | 22.97 | 1.76 |
| S21 | 1 | 0.967 0.162 0.920 | 6 | 6.732 | -0.732 | 22.41 | 1.75 |
| S22 | 1 | 0.466 0.664 0.921 | 6 | 6.699 | -0.699 | 20.80 | 1.71 |
| S23 | 1 | 0.397 0.642 0.096 | 6 | 6.730 | -0.730 | 21.42 | 1.72 |
| S24 | 1 | 0.968 0.497 0.919 | 6 | 6.709 | -0.709 | 23.21 | 1.77 |
| F1 | 1 | 0.558 0.755 0.561 | 7 | 7.757 | -0.757 | 16.02 | 1.56 |
| F2 | 1 | 0.503 0.563 0.461 | 7 | 7.755 | -0.755 | 15.96 | 1.56 |
| F3 | 1 | 0.114 0.735 0.510 | 7 | 7.752 | -0.752 | 16.36 | 1.57 |
| F4 | 1 | 0.756 0.987 0.473 | 7 | 7.757 | -0.757 | 14.42 | 1.51 |
| F5 | 1 | 0.904 0.194 0.549 | 7 | 7.753 | -0.753 | 16.51 | 1.58 |
| F6 | 1 | 0.236 0.006 0.490 | 7 | 7.746 | -0.746 | 16.09 | 1.57 |

For an error bar the charges were found again in r²SCAN with lighter settings: 500 eV, a 2×2×1 mesh, a grid of 72×120×216 points and no rVV10.

```
* Integrated atomic properties
# Integrable properties 1 to 4
# Id   cp   ncp   Name  Z   mult     Volume            Pop             Lap          electrons
  1    1    1      F    9   --   1.07903895E+02  9.76110864E+00 -7.56759318E-01  7.75615110E+00
  2    2    2      F    9   --   1.07425085E+02  9.62561542E+00  2.15257101E-01  7.75426623E+00
  3    3    3      F    9   --   1.10564183E+02  9.83205092E+00  1.30668840E-01  7.75421069E+00
  4    4    4      F    9   --   9.71820887E+01  9.65682659E+00 -7.48399115E-01  7.75603808E+00
  5    5    5      F    9   --   1.11089970E+02  9.68522825E+00  1.48582864E+00  7.75186200E+00
  6    6    6      F    9   --   1.08583277E+02  9.86537803E+00 -1.00727887E-01  7.74747624E+00
  7    7    7      S    16  --   1.95857869E+02  1.64660074E+01  9.09819667E-02  6.42508513E+00
  8    8    8      S    16  --   1.99268767E+02  1.61467394E+01  1.07131035E+00  6.73077897E+00
  9    9    9      S    16  --   2.06303717E+02  1.62827591E+01  1.51003816E-01  6.32560466E+00
  10   10   10     S    16  --   1.88213724E+02  1.66496722E+01  2.08115633E+00  5.98815296E+00
  11   11   11     S    16  --   2.08918618E+02  1.63144792E+01  4.91106485E-01  6.82918637E+00
  12   12   12     S    16  --   2.02313515E+02  1.69348501E+01 -5.13962655E-01  6.84620781E+00
  13   13   13     S    16  --   2.01263861E+02  1.71022958E+01  2.58984947E-01  6.38274960E+00
  14   14   14     S    16  --   1.76286678E+02  1.72657709E+01  4.52270443E-01  6.41155567E+00
  15   15   15     S    16  --   1.47576743E+02  1.62784213E+01 -2.77107411E-01  6.69839015E+00
  16   16   16     S    16  --   1.60175938E+02  1.66103279E+01 -2.44318706E+00  6.69686331E+00
  17   17   17     S    16  --   1.49937277E+02  1.61655903E+01 -5.60891595E-01  6.70951423E+00
  18   18   18     S    16  --   1.47100526E+02  1.61918370E+01 -1.42633504E+00  6.70185160E+00
  19   19   19     S    16  --   1.40779058E+02  1.63068813E+01 -9.94886615E-01  6.70885171E+00
  20   20   20     S    16  --   1.47188814E+02  1.60821631E+01  1.32046467E-01  6.71814463E+00
  21   21   21     S    16  --   1.89653847E+02  1.62214940E+01  9.09192583E-01  6.02466321E+00
  22   22   22     S    16  --   1.67864353E+02  1.62586038E+01 -1.03934308E-01  6.06122719E+00
  23   23   23     S    16  --   2.10345232E+02  1.62895301E+01 -9.83036359E-01  6.75170482E+00
  24   24   24     S    16  --   1.70556757E+02  1.57434515E+01 -1.92968540E-01  6.03731673E+00
  25   25   25     S    16  --   1.47427233E+02  1.63817321E+01  4.68798067E-02  6.71256795E+00
  26   26   26     S    16  --   1.54810622E+02  1.68742810E+01 -5.31468937E-01  6.70616495E+00
  27   27   27     S    16  --   1.51034660E+02  1.60920827E+01 -9.83906856E-01  6.73047472E+00
  28   28   28     S    16  --   1.40142920E+02  1.63587129E+01 -5.32475554E-01  6.69714190E+00
  29   29   29     S    16  --   1.44245178E+02  1.67385388E+01 -6.03692781E-01  6.72740768E+00
  30   30   30     S    16  --   1.56500417E+02  1.60273543E+01 -2.28738959E-01  6.70683029E+00
  31   31   31     Sb   51  --   1.27069594E+02  4.71166676E+01  7.17241518E-01  1.28465583E+01
  32   32   32     Sb   51  --   1.71272313E+02  4.73155621E+01  1.33348369E-01  1.36866946E+01
  33   33   33     Sb   51  --   1.87645470E+02  4.83297211E+01  2.79930193E-01  1.36939270E+01
  34   34   34     Sb   51  --   1.62294794E+02  5.12592989E+01 -1.24763856E+00  1.37470126E+01
  35   35   35     Sb   51  --   1.79392905E+02  4.91985990E+01  3.41648984E-01  1.37427699E+01
  36   36   36     Sb   51  --   1.34256958E+02  4.80634790E+01 -1.55195779E+00  1.28837142E+01
  37   37   37     W    74  --   8.67933874E+01  7.68678951E+01  1.74612422E+00  1.25928884E+01
  38   38   38     W    74  --   8.66293137E+01  7.04845662E+01  8.18859039E-01  1.25918465E+01
  39   39   39     W    74  --   8.66028776E+01  6.81373484E+01  7.51410257E-01  1.25922765E+01
  40   40   40     W    74  --   8.66682437E+01  7.31766652E+01  2.99545644E-01  1.25906957E+01
  41   41   41     W    74  --   8.65241448E+01  7.42078940E+01  8.82626479E-01  1.25905019E+01
  42   42   42     W    74  --   8.66886487E+01  7.32392078E+01  1.31428126E+00  1.25922247E+01
  43    --   --    ??   --  --   6.46229495E-01  4.60034190E-04 -1.96284017E-02  4.58417405E-04
------------------------------------------------------------------------------------------------
  Sum                            6.22899970E+03  1.17960715E+03 -1.57192037E-11  3.60000009E+02
```

critic2 took 7.4 s, reading the grids included, with 16 threads (AMD EPYC).

Then they were found with those settings in the hybrid HSE06.

```
       N       E                     dE             d eps       ncg     rms          rms(c)
DAV:   1    -0.309474417731E+03   -0.30947E+03   -0.94088E+00  2880   0.126E+01    0.105E+02
DAV:   2    -0.309579120678E+03   -0.10470E+00   -0.10033E+00  3320   0.715E+00    0.111E+02
DAV:   3    -0.309562092130E+03    0.17029E-01   -0.11991E-01  3104   0.182E+00    0.957E+01
DAV:   4    -0.309555386470E+03    0.67057E-02   -0.28466E-02  2844   0.740E-01    0.754E+01
DAV:   5    -0.309552240534E+03    0.31459E-02   -0.56250E-03  1912   0.497E-01    0.569E+01
DAV:   6    -0.309550484398E+03    0.17561E-02   -0.23599E-03  1472   0.545E-01    0.427E+01
DAV:   7    -0.309549989344E+03    0.49505E-03   -0.50933E-03  1648   0.552E-01    0.321E+01
DAV:   8    -0.309549975920E+03    0.13424E-04   -0.32027E-03  1508   0.559E-01    0.241E+01
DAV:   9    -0.309550182351E+03   -0.20643E-03   -0.30331E-03  1456   0.495E-01    0.182E+01
DAV:  10    -0.309550342917E+03   -0.16057E-03   -0.16225E-03  1352   0.475E-01    0.137E+01
DAV:  11    -0.309550452919E+03   -0.11000E-03   -0.98884E-04  1320   0.430E-01    0.103E+01
DAV:  12    -0.309550547403E+03   -0.94484E-04   -0.83782E-04  1288   0.434E-01    0.769E+00
DAV:  13    -0.309550633577E+03   -0.86174E-04   -0.77804E-04  1288   0.393E-01    0.577E+00
DAV:  14    -0.309550709746E+03   -0.76169E-04   -0.69127E-04  1276   0.395E-01
   1 F= -.30955071E+03 E0= -.30955071E+03  d E =-.418505E-30
```

```
* Integrated atomic properties
# Integrable properties 1 to 4
# Id   cp   ncp   Name  Z   mult     Volume            Pop             Lap          electrons
  1    1    1      F    9   --   1.08271328E+02  9.77299562E+00 -7.70266357E-01  7.76825246E+00
  2    2    2      F    9   --   1.07745275E+02  9.63724961E+00  2.37455470E-01  7.76598925E+00
  3    3    3      F    9   --   1.11051843E+02  9.84399997E+00  1.32218869E-01  7.76644688E+00
  4    4    4      F    9   --   9.74509710E+01  9.66874739E+00 -7.72406780E-01  7.76811340E+00
  5    5    5      F    9   --   1.11403606E+02  9.69596217E+00  1.54078061E+00  7.76274396E+00
  6    6    6      F    9   --   1.09011324E+02  9.87685318E+00 -1.03194655E-01  7.75924980E+00
  7    7    7      S    16  --   1.96317509E+02  1.64756795E+01  1.63110617E-01  6.43539490E+00
  8    8    8      S    16  --   1.99697297E+02  1.61613927E+01  1.09542405E+00  6.74542688E+00
  9    9    9      S    16  --   2.07210255E+02  1.62957579E+01  2.10565314E-02  6.33940674E+00
  10   10   10     S    16  --   1.88447934E+02  1.66533899E+01  1.85758070E+00  5.99274706E+00
  11   11   11     S    16  --   2.09720794E+02  1.63339030E+01  4.73754329E-01  6.84911273E+00
  12   12   12     S    16  --   2.03180276E+02  1.69547221E+01 -7.33069939E-01  6.86666561E+00
  13   13   13     S    16  --   2.01751166E+02  1.71102309E+01  1.52504332E-01  6.39131685E+00
  14   14   14     S    16  --   1.76820176E+02  1.72799175E+01  4.23513264E-01  6.42602293E+00
  15   15   15     S    16  --   1.47170099E+02  1.62753088E+01 -2.58556751E-01  6.69464333E+00
  16   16   16     S    16  --   1.59775511E+02  1.66071164E+01 -2.18619022E+00  6.69306918E+00
  17   17   17     S    16  --   1.49528132E+02  1.61625072E+01 -6.08904661E-01  6.70576216E+00
  18   18   18     S    16  --   1.46689427E+02  1.61889521E+01 -1.31258575E+00  6.69826857E+00
  19   19   19     S    16  --   1.40353819E+02  1.63044142E+01 -1.06842440E+00  6.70568419E+00
  20   20   20     S    16  --   1.46759783E+02  1.60796271E+01  2.88361214E-01  6.71487962E+00
  21   21   21     S    16  --   1.89663414E+02  1.62230037E+01  7.75025172E-01  6.02707599E+00
  22   22   22     S    16  --   1.68085172E+02  1.62637650E+01 -1.07631299E-01  6.06684845E+00
  23   23   23     S    16  --   2.10995929E+02  1.63046522E+01 -9.82732725E-01  6.76715357E+00
  24   24   24     S    16  --   1.70752015E+02  1.57486517E+01 -1.16958078E-01  6.04311613E+00
  25   25   25     S    16  --   1.47015821E+02  1.63789648E+01  2.96571765E-02  6.70915819E+00
  26   26   26     S    16  --   1.54483154E+02  1.68712854E+01 -6.06996322E-01  6.70257458E+00
  27   27   27     S    16  --   1.50683696E+02  1.60901021E+01 -9.48473723E-01  6.72780117E+00
  28   28   28     S    16  --   1.39730258E+02  1.63555374E+01 -5.35854103E-01  6.69323065E+00
  29   29   29     S    16  --   1.43874924E+02  1.67365751E+01 -6.06821295E-01  6.72475802E+00
  30   30   30     S    16  --   1.56162167E+02  1.60241726E+01 -2.19211972E-01  6.70302290E+00
  31   31   31     Sb   51  --   1.25857636E+02  4.70813653E+01  7.47692481E-01  1.28117622E+01
  32   32   32     Sb   51  --   1.69963753E+02  4.72792137E+01  6.69079935E-02  1.36508470E+01
  33   33   33     Sb   51  --   1.86491182E+02  4.82971902E+01  2.64721265E-01  1.36619631E+01
  34   34   34     Sb   51  --   1.61578664E+02  5.12328519E+01 -1.02034639E+00  1.37210712E+01
  35   35   35     Sb   51  --   1.78343275E+02  4.91688193E+01  5.85736795E-01  1.37138871E+01
  36   36   36     Sb   51  --   1.33091826E+02  4.80292047E+01 -1.52482060E+00  1.28500410E+01
  37   37   37     W    74  --   8.73282910E+01  7.68723836E+01  1.73003941E+00  1.25967639E+01
  38   38   38     W    74  --   8.71742952E+01  7.04894231E+01  7.83785513E-01  1.25961590E+01
  39   39   39     W    74  --   8.71593135E+01  6.81429342E+01  7.12215264E-01  1.25968972E+01
  40   40   40     W    74  --   8.72151270E+01  7.31815822E+01  2.75472750E-01  1.25949423E+01
  41   41   41     W    74  --   8.70772813E+01  7.42125923E+01  8.60522858E-01  1.25948729E+01
  42   42   42     W    74  --   8.72407635E+01  7.32440626E+01  1.29377428E+00  1.25964287E+01
  43    --   --    ??   --  --   6.75219022E-01  4.31374889E-04 -2.78649198E-02  4.37405700E-04
------------------------------------------------------------------------------------------------
  Sum                            6.22899970E+03  1.17960749E+03 -1.92917730E-11  3.60000009E+02
```

The error bar is the root of the sum of the squares of the two changes in each element's mean. It covers the settings and the choice between these two functionals, and not the choice of how to divide space.

| Element | First run (e) | Lighter settings (e) | HSE06 (e) | ± |
| --- | --- | --- | --- | --- |
| Sb | +1.564 | +1.567 | +1.598 | 0.032 |
| W | +1.413 | +1.408 | +1.404 | 0.006 |
| S | -0.556 | -0.555 | -0.559 | 0.004 |
| F | -0.753 | -0.753 | -0.765 | 0.012 |

Hirshfeld's rule divides space otherwise. It shares the density at each point among the atoms in proportion to their free, neutral densities, and usually gives smaller charges. Here it was applied to the smooth valence density of the first run.

```
* Integrated atomic properties
# Integrable properties 1 to 4
# Id   cp   ncp   Name  Z   mult     Volume            Pop             Lap          electrons
  1    1    1      F    9   --   7.44554837E+01  9.18898199E+00 -1.96734594E+00  7.24743441E+00
  2    2    2      F    9   --   7.43694083E+01  9.23346681E+00 -1.94729266E+00  7.24647546E+00
  3    3    3      F    9   --   7.52436398E+01  9.28340220E+00 -2.01234201E+00  7.23464253E+00
  4    4    4      F    9   --   6.79246767E+01  9.18515012E+00 -2.09207178E+00  7.22669008E+00
  5    5    5      F    9   --   7.66133022E+01  9.25867376E+00 -1.94772155E+00  7.24202104E+00
  6    6    6      F    9   --   7.59627154E+01  9.29573686E+00 -2.03609890E+00  7.22551784E+00
  7    7    7      S    16  --   1.76117633E+02  1.60183243E+01 -4.17865404E-01  6.09715924E+00
  8    8    8      S    16  --   1.69397778E+02  1.64134164E+01 -4.84709609E-01  6.16850037E+00
  9    9    9      S    16  --   1.81052317E+02  1.63318940E+01 -2.78167577E-01  6.10331345E+00
  10   10   10     S    16  --   1.84287829E+02  1.62094612E+01 -2.77002394E-02  5.98963189E+00
  11   11   11     S    16  --   1.68433033E+02  1.58702541E+01 -6.59753843E-01  6.21695469E+00
  12   12   12     S    16  --   1.64269022E+02  1.59186723E+01 -6.92866234E-01  6.21012241E+00
  13   13   13     S    16  --   1.79815238E+02  1.66798240E+01 -3.37450413E-01  6.09966789E+00
  14   14   14     S    16  --   1.55697361E+02  1.63219840E+01 -4.24333563E-01  6.05660375E+00
  15   15   15     S    16  --   1.31063533E+02  1.61719946E+01 -3.52929532E-01  6.05520351E+00
  16   16   16     S    16  --   1.42515087E+02  1.58368823E+01 -3.61136629E-01  6.05640534E+00
  17   17   17     S    16  --   1.31639406E+02  1.55710168E+01 -3.61639810E-01  6.06449709E+00
  18   18   18     S    16  --   1.30950392E+02  1.56251472E+01 -3.49807848E-01  6.06180912E+00
  19   19   19     S    16  --   1.24267207E+02  1.58578562E+01 -3.55706075E-01  6.05905800E+00
  20   20   20     S    16  --   1.29473914E+02  1.55569567E+01 -3.67017524E-01  6.06423434E+00
  21   21   21     S    16  --   1.82330952E+02  1.54743684E+01 -4.70998029E-02  6.00107067E+00
  22   22   22     S    16  --   1.59972282E+02  1.57167492E+01 -1.06488062E-01  5.99832577E+00
  23   23   23     S    16  --   1.72415567E+02  1.59555851E+01 -5.52197094E-01  6.16765211E+00
  24   24   24     S    16  --   1.69070978E+02  1.64252438E+01 -8.35283856E-02  6.00437112E+00
  25   25   25     S    16  --   1.29402823E+02  1.57849960E+01 -3.69720445E-01  6.05763906E+00
  26   26   26     S    16  --   1.35639397E+02  1.57636198E+01 -3.74503477E-01  6.05925991E+00
  27   27   27     S    16  --   1.30972463E+02  1.56135248E+01 -3.95838823E-01  6.06704607E+00
  28   28   28     S    16  --   1.24789578E+02  1.57042208E+01 -3.44952868E-01  6.05777142E+00
  29   29   29     S    16  --   1.26040179E+02  1.59378520E+01 -4.21914684E-01  6.06287028E+00
  30   30   30     S    16  --   1.37075957E+02  1.56217994E+01 -3.47998487E-01  6.06073966E+00
  31   31   31     Sb   51  --   2.24117120E+02  4.96183379E+01  5.52109543E+00  1.44064681E+01
  32   32   32     Sb   51  --   2.41650607E+02  5.64539588E+01  1.58506900E+00  1.46238322E+01
  33   33   33     Sb   51  --   2.54703389E+02  4.95160661E+01  1.52189776E+00  1.46255729E+01
  34   34   34     Sb   51  --   2.23311645E+02  4.85196645E+01  1.20599503E+00  1.47020467E+01
  35   35   35     Sb   51  --   2.45275560E+02  4.86114531E+01  1.15382588E+00  1.46770954E+01
  36   36   36     Sb   51  --   2.28609580E+02  4.85141271E+01  5.30072483E+00  1.44168371E+01
  37   37   37     W    74  --   1.21644074E+02  7.43136354E+01  7.46218853E-01  1.38807742E+01
  38   38   38     W    74  --   1.20750303E+02  1.08568613E+02  6.96063930E-01  1.38803700E+01
  39   39   39     W    74  --   1.21302603E+02  1.88344213E+02  5.70540895E-01  1.38822443E+01
  40   40   40     W    74  --   1.21739687E+02  7.38257290E+01  7.39841641E-01  1.38799110E+01
  41   41   41     W    74  --   1.21943998E+02  7.73787488E+01  7.36349850E-01  1.38818196E+01
  42   42   42     W    74  --   1.22691982E+02  7.90884385E+01  7.40576172E-01  1.38803456E+01
------------------------------------------------------------------------------------------------
  Sum                            6.22899970E+03  1.34058004E+03 -5.53169510E-10  3.60000005E+02
```

critic2 took 19.3 s, reading the grids included, with 16 threads (Intel(R) Xeon(R) Processor @ 2.80GHz).

| Element | Valence | Mean N | Hirshfeld charge (e) | Bader charge (e) |
| --- | --- | --- | --- | --- |
| Sb | 15 | 14.575 | +0.425 | +1.564 |
| W | 14 | 13.881 | +0.119 | +1.413 |
| S | 6 | 6.077 | -0.077 | -0.556 |
| F | 7 | 7.237 | -0.237 | -0.753 |

The nominal charges are oxidation states that were assumed with the composition, and not calculated, so they need not be this structure's. Against them the mean Bader charges are Sb +1.56 for +3 (52%), W +1.41 for +6 (24%), S -0.56 for -2 (28%) and F -0.75 for -1 (75%).

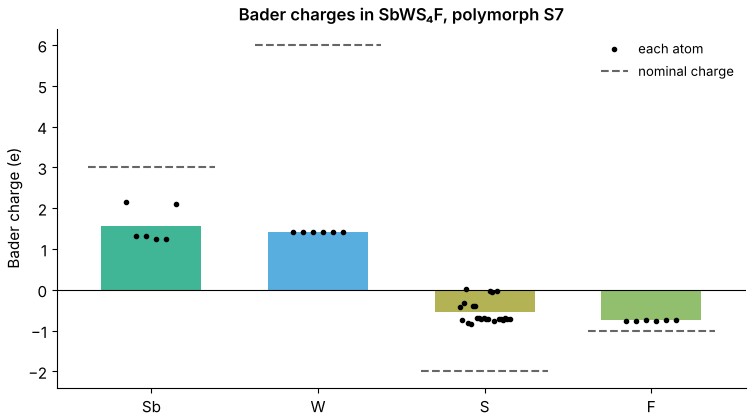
The Bader charge of each atom (dots) and each element's mean (bars), with the assumed nominal charges (dashed).

Neighbours are pairs with no third atom in the sphere that they span, and within 1.2 times either atom's nearest distance, with each distance scaled by the two covalent radii. A contact with under a fifth of the density of the densest one between the same elements is left out, as is one whose line dips twice. Along each pair's straight line the density of all electrons was interpolated, and its least value found. That lies close to the bond critical point of an unbent bond. It is low where closed shells touch, and higher where electrons are shared. Its place divides the distance into two radii.

| Pair | Distance (Å) | In the cell | Least density (e/Å³) | First radius (Å) | Second radius (Å) |
| --- | --- | --- | --- | --- | --- |
| S18–S3 | 2.030 | 1 | 1.058 | 1.04 | 0.99 |
| S16–S4 | 2.038 | 1 | 1.062 | 1.02 | 1.02 |
| S15–S8 | 2.060 | 1 | 1.014 | 1.03 | 1.03 |
| S4–S7 | 2.070 | 1 | 0.999 | 1.03 | 1.03 |
| S1–S16 | 2.085 | 1 | 0.969 | 1.04 | 1.04 |
| S15–S18 | 2.103 | 1 | 0.954 | 1.05 | 1.05 |
| Sb6–F5 | 1.935 | 1 | 0.839 | 0.99 | 0.95 |
| Sb1–F2 | 1.942 | 1 | 0.825 | 0.99 | 0.95 |
| Sb6–F4 | 1.952 | 1 | 0.797 | 1.02 | 0.94 |
| Sb6–F6 | 1.958 | 1 | 0.794 | 1.02 | 0.94 |
| Sb1–F3 | 1.967 | 1 | 0.777 | 1.00 | 0.96 |
| Sb1–F1 | 1.974 | 1 | 0.768 | 1.01 | 0.97 |
| W2–S22 | 2.395 | 1 | 0.654 | 1.17 | 1.22 |
| W3–S13 | 2.395 | 1 | 0.653 | 1.17 | 1.22 |
| W6–S19 | 2.395 | 1 | 0.651 | 1.17 | 1.22 |
| W5–S12 | 2.396 | 1 | 0.653 | 1.17 | 1.22 |
| W5–S13 | 2.397 | 1 | 0.652 | 1.17 | 1.22 |
| W1–S9 | 2.399 | 1 | 0.650 | 1.18 | 1.22 |
| W2–S23 | 2.399 | 1 | 0.649 | 1.18 | 1.22 |
| W4–S11 | 2.399 | 1 | 0.647 | 1.18 | 1.22 |
| W3–S24 | 2.400 | 1 | 0.649 | 1.18 | 1.22 |
| W1–S21 | 2.401 | 1 | 0.645 | 1.18 | 1.22 |
| W5–S20 | 2.401 | 1 | 0.646 | 1.18 | 1.22 |
| W6–S14 | 2.401 | 1 | 0.645 | 1.18 | 1.22 |
| W4–S10 | 2.402 | 1 | 0.646 | 1.18 | 1.23 |
| W5–S22 | 2.402 | 1 | 0.645 | 1.18 | 1.23 |
| W6–S11 | 2.404 | 1 | 0.643 | 1.18 | 1.23 |
| W2–S13 | 2.405 | 1 | 0.640 | 1.18 | 1.23 |
| W2–S14 | 2.405 | 1 | 0.640 | 1.18 | 1.23 |
| W4–S22 | 2.405 | 1 | 0.642 | 1.18 | 1.23 |
| W3–S19 | 2.407 | 1 | 0.639 | 1.18 | 1.23 |
| W3–S9 | 2.407 | 1 | 0.639 | 1.18 | 1.23 |
| W4–S12 | 2.407 | 1 | 0.638 | 1.18 | 1.23 |
| W4–S23 | 2.407 | 1 | 0.635 | 1.18 | 1.23 |
| W1–S12 | 2.408 | 1 | 0.637 | 1.18 | 1.23 |
| W2–S19 | 2.408 | 1 | 0.636 | 1.18 | 1.23 |
| W6–S9 | 2.408 | 1 | 0.638 | 1.18 | 1.23 |
| W3–S21 | 2.409 | 1 | 0.635 | 1.18 | 1.23 |
| W3–S14 | 2.409 | 1 | 0.635 | 1.18 | 1.23 |
| W1–S20 | 2.410 | 1 | 0.634 | 1.18 | 1.23 |
| W1–S10 | 2.411 | 1 | 0.633 | 1.18 | 1.23 |
| W1–S11 | 2.411 | 1 | 0.633 | 1.18 | 1.23 |
| W4–S20 | 2.411 | 1 | 0.633 | 1.18 | 1.23 |
| W5–S23 | 2.411 | 1 | 0.631 | 1.18 | 1.23 |
| W6–S10 | 2.411 | 1 | 0.635 | 1.18 | 1.23 |
| W6–S21 | 2.411 | 1 | 0.631 | 1.18 | 1.23 |
| W5–S24 | 2.412 | 1 | 0.632 | 1.18 | 1.23 |
| W2–S24 | 2.414 | 1 | 0.629 | 1.18 | 1.23 |
| Sb5–S17 | 2.407 | 1 | 0.625 | 1.16 | 1.25 |
| Sb4–S5 | 2.439 | 1 | 0.582 | 1.17 | 1.27 |
| Sb4–S2 | 2.444 | 1 | 0.584 | 1.17 | 1.27 |
| Sb3–S2 | 2.457 | 1 | 0.573 | 1.18 | 1.28 |
| Sb3–S5 | 2.465 | 1 | 0.554 | 1.18 | 1.28 |
| Sb2–S6 | 2.478 | 1 | 0.548 | 1.16 | 1.31 |
| Sb5–S6 | 2.492 | 1 | 0.527 | 1.20 | 1.30 |
| Sb2–S17 | 2.501 | 1 | 0.527 | 1.20 | 1.30 |
| Sb3–S7 | 2.519 | 1 | 0.522 | 1.18 | 1.34 |
| Sb4–S1 | 2.533 | 1 | 0.506 | 1.19 | 1.34 |
| Sb5–S8 | 2.534 | 1 | 0.512 | 1.22 | 1.32 |
| Sb2–S3 | 2.537 | 1 | 0.503 | 1.22 | 1.32 |
| W4–W6 | 3.145 | 1 | 0.263 | 1.57 | 1.57 |
| W1–W5 | 3.147 | 1 | 0.262 | 1.57 | 1.57 |
| W2–W6 | 3.148 | 1 | 0.263 | 1.57 | 1.57 |
| W3–W5 | 3.148 | 1 | 0.263 | 1.57 | 1.57 |
| W1–W3 | 3.152 | 1 | 0.261 | 1.58 | 1.58 |
| W1–W4 | 3.153 | 1 | 0.260 | 1.58 | 1.58 |
| W2–W3 | 3.153 | 1 | 0.261 | 1.58 | 1.58 |
| W2–W4 | 3.155 | 1 | 0.261 | 1.58 | 1.58 |
| W3–W6 | 3.155 | 1 | 0.261 | 1.58 | 1.58 |
| W4–W5 | 3.155 | 1 | 0.260 | 1.58 | 1.58 |
| W1–W6 | 3.161 | 1 | 0.259 | 1.58 | 1.58 |
| W2–W5 | 3.161 | 1 | 0.259 | 1.58 | 1.58 |
| W2–W5 | 3.181 | 1 | 0.254 | 1.59 | 1.59 |
| W1–W6 | 3.182 | 1 | 0.253 | 1.59 | 1.59 |
| W1–W4 | 3.182 | 1 | 0.253 | 1.59 | 1.59 |
| W2–W3 | 3.185 | 1 | 0.252 | 1.59 | 1.59 |
| W3–W6 | 3.188 | 1 | 0.252 | 1.59 | 1.59 |
| W4–W5 | 3.190 | 1 | 0.252 | 1.59 | 1.59 |

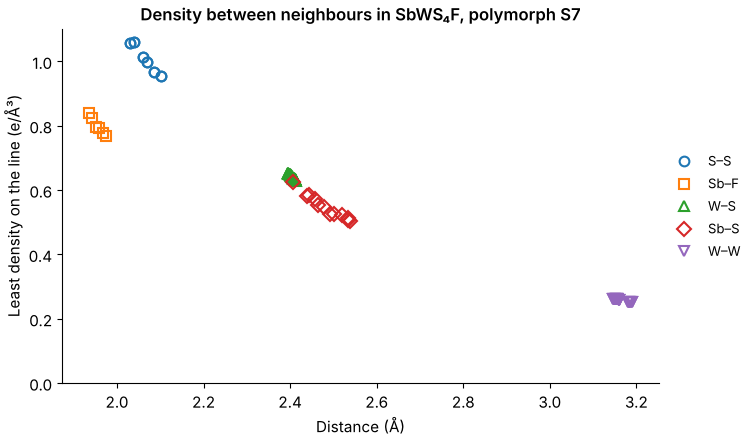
The least electron density on the straight line between each pair of neighbours, against their distance.

This is the density in e/Å³ along the densest contact of each pair of elements, against the share of the way from the first atom to the second.

| Share | S–S, 2.04 Å | Sb–F, 1.94 Å | W–S, 2.40 Å | Sb–S, 2.41 Å | W–W, 3.15 Å |
| --- | --- | --- | --- | --- | --- |
| 0.15 | 15.6 | 38.8 | 41.7 | 28.4 | 13.8 |
| 0.20 | 4.03 | 25.5 | 13 | 14.4 | 5.06 |
| 0.25 | 1.76 | 14.2 | 6 | 5.71 | 1.97 |
| 0.30 | 1.37 | 6.77 | 2.94 | 2.31 | 0.844 |
| 0.35 | 1.24 | 3.18 | 1.52 | 1.14 | 0.456 |
| 0.40 | 1.14 | 1.64 | 0.918 | 0.755 | 0.321 |
| 0.45 | 1.08 | 1.03 | 0.698 | 0.634 | 0.275 |
| 0.50 | 1.06 | 0.845 | 0.655 | 0.631 | 0.263 |
| 0.55 | 1.09 | 0.889 | 0.714 | 0.691 | 0.274 |
| 0.60 | 1.16 | 1.13 | 0.84 | 0.805 | 0.32 |
| 0.65 | 1.26 | 1.62 | 1.01 | 0.962 | 0.454 |
| 0.70 | 1.39 | 2.46 | 1.22 | 1.15 | 0.841 |
| 0.75 | 1.79 | 3.88 | 1.43 | 1.36 | 1.97 |
| 0.80 | 4.04 | 6.14 | 2.13 | 2.05 | 5.05 |
| 0.85 | 15.6 | 9.28 | 7.4 | 7.21 | 13.8 |

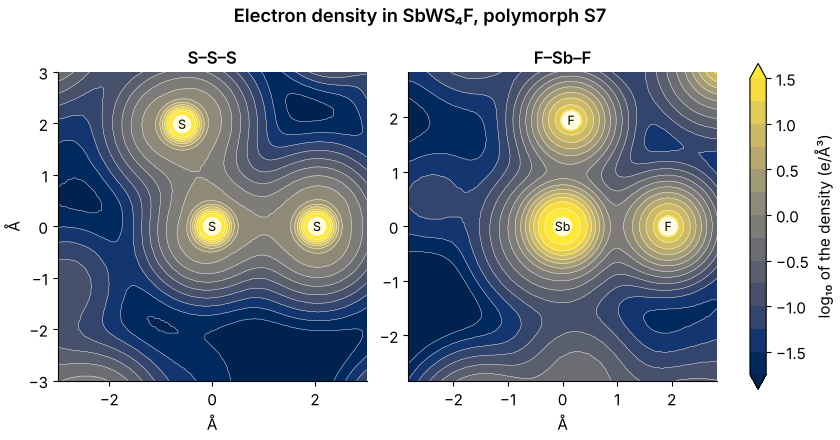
The density of all electrons in planes through S–S–S and F–Sb–F, with contours a quarter of a decade apart. Atoms within 0.35 Å of a plane are labelled.

The electron localisation function, ELF, is near 1 where electrons pair, 0.5 in a uniform gas, and near 0 between closed shells. It was found from the smooth valence orbitals on a grid of 36×60×108 points, so it is only qualitative near a nucleus, and means nothing inside the cores. These are its values along the same lines.

| Share | S–S | Sb–F | W–S | Sb–S | W–W |
| --- | --- | --- | --- | --- | --- |
| 0.25 | 0.58 | 0.04 | 0.79 | 0.14 | 0.57 |
| 0.30 | 0.72 | 0.09 | 0.64 | 0.28 | 0.31 |
| 0.35 | 0.79 | 0.18 | 0.42 | 0.38 | 0.21 |
| 0.40 | 0.81 | 0.24 | 0.30 | 0.43 | 0.23 |
| 0.45 | 0.82 | 0.27 | 0.33 | 0.51 | 0.31 |
| 0.50 | 0.82 | 0.30 | 0.51 | 0.65 | 0.35 |
| 0.55 | 0.82 | 0.40 | 0.70 | 0.77 | 0.30 |
| 0.60 | 0.82 | 0.58 | 0.82 | 0.82 | 0.23 |
| 0.65 | 0.80 | 0.73 | 0.85 | 0.83 | 0.20 |
| 0.70 | 0.74 | 0.79 | 0.84 | 0.81 | 0.31 |
| 0.75 | 0.60 | 0.78 | 0.77 | 0.73 | 0.57 |

| Pair | Mean ELF where the density is least |
| --- | --- |
| S–S | 0.81 |
| Sb–F | 0.31 |
| W–S | 0.46 |
| Sb–S | 0.56 |
| W–W | 0.35 |

Its maxima above 0.6 that lie over 0.45 Å from every nucleus mark bonding pairs, lone pairs, or the closed outer shell of an anion or a cation. One this close to a heavy atom can lie inside its core. In a void with almost no density the function is unreliable. Those over 0.5 Å beyond the nearest atom's covalent radius aren't listed. This is the highest beside each site.

| Nearest site | ELF | Fractional position | Distance (Å) | Next nearest | Its distance (Å) |
| --- | --- | --- | --- | --- | --- |
| S15 | 0.96 | 0.250 0.817 0.713 | 0.89 | S8 | 2.42 |
| S4 | 0.96 | 0.972 0.967 0.231 | 0.82 | S16 | 2.36 |
| S16 | 0.96 | 0.944 0.817 0.380 | 0.87 | S1 | 2.45 |
| S18 | 0.96 | 0.750 0.867 0.704 | 0.83 | S15 | 2.38 |
| S10 | 0.95 | 0.389 0.967 0.148 | 0.91 | W4 | 3.03 |
| S24 | 0.95 | 0.000 0.500 0.870 | 0.88 | W3 | 3.01 |
| S11 | 0.95 | 0.500 0.000 0.870 | 0.89 | S18 | 2.95 |
| S7 | 0.95 | 0.111 0.100 0.352 | 0.87 | S4 | 2.44 |
| S20 | 0.95 | 0.889 0.800 0.148 | 0.91 | S4 | 2.80 |
| S12 | 0.95 | 0.972 0.833 0.870 | 0.90 | S15 | 2.92 |
| S14 | 0.95 | 0.500 0.333 0.870 | 0.88 | W6 | 3.02 |
| S21 | 0.95 | 0.972 0.167 0.870 | 0.89 | Sb5 | 2.98 |
| S9 | 0.95 | 0.889 0.133 0.139 | 0.76 | S4 | 2.70 |
| S13 | 0.95 | 0.889 0.467 0.139 | 0.77 | S5 | 2.74 |
| S19 | 0.95 | 0.389 0.300 0.139 | 0.76 | W6 | 2.91 |
| S22 | 0.95 | 0.472 0.667 0.870 | 0.90 | S3 | 2.53 |
| S23 | 0.95 | 0.389 0.633 0.139 | 0.76 | W2 | 2.91 |
| S3 | 0.95 | 0.583 0.583 0.769 | 0.81 | S18 | 2.38 |
| S1 | 0.94 | 0.361 0.767 0.259 | 0.85 | S16 | 2.54 |
| S8 | 0.94 | 0.500 0.050 0.630 | 0.87 | S15 | 2.48 |
| S2 | 0.93 | 0.139 0.367 0.426 | 0.83 | Sb3 | 2.79 |
| S17 | 0.93 | 0.361 0.367 0.574 | 0.88 | F2 | 2.71 |
| S5 | 0.93 | 0.611 0.333 0.241 | 0.80 | Sb4 | 2.73 |
| S6 | 0.93 | 0.778 0.333 0.759 | 0.86 | S3 | 2.66 |
| Sb3 | 0.88 | 0.500 0.217 0.454 | 1.49 | F6 | 2.48 |
| F6 | 0.86 | 0.306 0.033 0.500 | 0.52 | Sb6 | 2.22 |
| F3 | 0.86 | 0.111 0.683 0.528 | 0.57 | Sb1 | 2.22 |
| F5 | 0.85 | 0.861 0.217 0.574 | 0.54 | Sb6 | 2.20 |
| W3 | 0.85 | 0.111 0.367 0.009 | 0.45 | S13 | 2.14 |
| W5 | 0.85 | 0.111 0.700 0.009 | 0.45 | S20 | 2.16 |
| W2 | 0.85 | 0.611 0.533 0.009 | 0.46 | S23 | 2.15 |
| W1 | 0.85 | 0.111 0.033 0.009 | 0.45 | S9 | 2.16 |
| W6 | 0.85 | 0.611 0.200 0.009 | 0.45 | S19 | 2.15 |
| F1 | 0.85 | 0.611 0.800 0.565 | 0.53 | Sb1 | 2.22 |
| F2 | 0.85 | 0.556 0.550 0.435 | 0.53 | Sb1 | 2.18 |
| F4 | 0.85 | 0.778 0.033 0.454 | 0.54 | Sb6 | 2.21 |
| W4 | 0.85 | 0.611 0.817 0.981 | 0.49 | S22 | 2.08 |
| Sb1 | 0.83 | 0.500 0.883 0.407 | 1.41 | F4 | 2.22 |
| Sb6 | 0.83 | 0.944 0.867 0.611 | 1.43 | F3 | 2.35 |
| Sb2 | 0.82 | 0.917 0.517 0.546 | 1.44 | F3 | 2.36 |
| Sb5 | 0.82 | 0.333 0.200 0.796 | 1.40 | S14 | 2.78 |
| Sb4 | 0.79 | 0.083 0.450 0.213 | 1.35 | S13 | 2.45 |

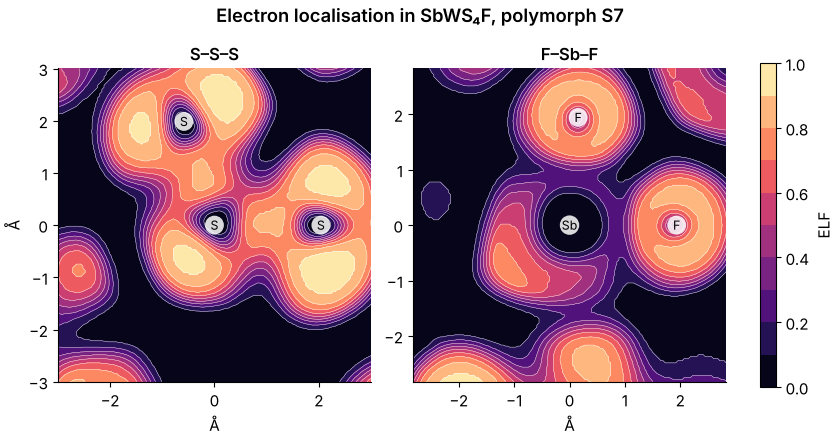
The electron localisation function of the valence electrons in planes through S–S–S and F–Sb–F. Atoms within 0.35 Å of a plane are labelled, and values inside their cores mean nothing. Any specks or ragged edges where the density is low are numerical noise.

VASP averages an electron's electrostatic energy in the smooth density over a small sphere round each nucleus. Between atoms of one element, a lower energy tends to bind the core electrons more tightly. It isn't a core level, which also feels exchange and correlation, and the true shape of the atom's own shells inside its sphere. So calculated core levels can split by more or less. These are VASP's values in eV, with the atoms in order of atomic number.

```
 average (electrostatic) potential at core
       1-118.3216       2-118.1553       3-118.5171       4-118.4955       5-118.3432
       6-118.5589       7-140.5509       8-139.8806       9-140.5848      10-141.2022
      11-139.8035      12-140.0651      13-140.4224      14-141.0333      15-140.6981
      16-140.6899      17-140.7164      18-140.6974      19-140.7063      20-140.7173
      21-141.3058      22-141.2456      23-140.0817      24-141.2252      25-140.7183
      26-140.7095      27-140.7545      28-140.6897      29-140.7471      30-140.6966
      31 -88.8649      32 -88.4726      33 -88.3118      34 -88.3378      35 -88.6097
      36 -89.0026      37-100.2338      38-100.2283      39-100.2224      40-100.2318
      41-100.2151      42-100.2340
```

| Site | Energy at the core (eV) | Below the element's mean (eV) | Madelung potential of the Bader charges (V) | Of the nominal charges (V) |
| --- | --- | --- | --- | --- |
| Sb1 | -88.865 | +0.27 | -20.66 | -65.51 |
| Sb2 | -88.473 | -0.13 | -13.14 | -55.85 |
| Sb3 | -88.312 | -0.29 | -13.16 | -55.72 |
| Sb4 | -88.338 | -0.26 | -11.56 | -37.81 |
| Sb5 | -88.610 | +0.01 | -11.13 | -39.25 |
| Sb6 | -89.003 | +0.40 | -19.81 | -64.42 |
| W1 | -100.234 | +0.01 | -5.72 | +20.51 |
| W2 | -100.228 | 0.00 | -5.77 | +22.52 |
| W3 | -100.222 | -0.01 | -5.64 | +23.28 |
| W4 | -100.232 | 0.00 | -5.81 | +19.93 |
| W5 | -100.215 | -0.01 | -5.74 | +21.16 |
| W6 | -100.234 | +0.01 | -5.74 | +22.07 |
| S1 | -140.551 | -0.11 | +1.91 | -13.48 |
| S2 | -139.881 | -0.78 | +3.54 | -15.20 |
| S3 | -140.585 | -0.08 | +0.74 | -7.65 |
| S4 | -141.202 | +0.54 | -3.52 | -16.58 |
| S5 | -139.804 | -0.86 | +5.75 | +6.96 |
| S6 | -140.065 | -0.60 | +6.07 | +1.53 |
| S7 | -140.422 | -0.24 | +0.76 | -15.79 |
| S8 | -141.033 | +0.37 | +2.45 | -20.99 |
| S9 | -140.698 | +0.03 | +10.51 | +72.65 |
| S10 | -140.690 | +0.03 | +10.45 | +71.07 |
| S11 | -140.716 | +0.05 | +11.10 | +72.20 |
| S12 | -140.697 | +0.03 | +10.80 | +70.28 |
| S13 | -140.706 | +0.04 | +11.00 | +76.50 |
| S14 | -140.717 | +0.05 | +11.31 | +76.31 |
| S15 | -141.306 | +0.64 | -2.27 | -18.81 |
| S16 | -141.246 | +0.58 | -2.17 | -26.74 |
| S17 | -140.082 | -0.58 | +4.16 | -12.96 |
| S18 | -141.225 | +0.56 | -2.16 | -17.59 |
| S19 | -140.718 | +0.05 | +10.91 | +75.87 |
| S20 | -140.709 | +0.05 | +10.69 | +71.43 |
| S21 | -140.755 | +0.09 | +11.47 | +75.67 |
| S22 | -140.690 | +0.03 | +10.65 | +70.74 |
| S23 | -140.747 | +0.08 | +11.22 | +74.83 |
| S24 | -140.697 | +0.03 | +10.87 | +73.88 |
| F1 | -118.322 | -0.08 | +6.74 | -26.95 |
| F2 | -118.155 | -0.24 | +5.38 | -25.55 |
| F3 | -118.517 | +0.12 | +6.88 | -26.59 |
| F4 | -118.496 | +0.10 | +7.21 | -26.87 |
| F5 | -118.343 | -0.06 | +5.82 | -24.33 |
| F6 | -118.559 | +0.16 | +6.89 | -26.81 |

The Madelung potentials are Ewald sums over point charges at the other nuclei. A higher one binds electrons more tightly, but it leaves out the atom's own charge and the shapes of its neighbours, so it need not follow small shifts. Their energy, E = ½ Σ qV, is -4.02 eV per atom with the Bader charges and -17.50 with the nominal ones.

## Thermal expansion and heat capacity of polymorph S7

The phonons here are calculated in the learned interatomic potential that was used for the structure search.

A harmonic crystal doesn't expand. A real one does because its frequencies change with strain, so that straining it can lower the phonons' free energy at the cost of some elastic energy. Two routes are taken. The first expands to first order about the static structure, which gives every direction. The second finds the least of the free energy over several volumes, which also gives the bulk modulus against temperature, but it keeps the static shape of the cell at each volume. Neither includes the change of frequency that the phonons' own amplitudes bring.

### Polymorph S7

The structure (P1, 42 atoms) was taken from DFT and relaxed again in the learned potential, since phonons need a structure at rest in the forces that are used. Its volume went from 21.977 to 21.768 Å³ per atom, a change of −1.0%, and the furthest that an atom moved within the cell was 0.180 Å. The conventional cell is then a = 5.474, b = 9.384 and c = 17.978 Å, with α = 86.1°, β = 82.8° and γ = 89.4°.

The force constants come from moving each of the 42 atoms of the primitive cell by ±0.02 Å along three axes, in a supercell of 252 atoms whose shortest repeat is 18.8 Å. On a mesh of 14×8×4 wave vectors, which avoids Γ, the frequencies reach 18.32 THz and average 7.43 THz. The lowest is 0.04 THz, so none is imaginary.

The mesh's modes are spread as follows, per atom of the crystal. Each mode is divided among the elements by their shares of its kinetic energy.

| Frequency (THz) | All | F | S | Sb | W |
| --- | --- | --- | --- | --- | --- |
| 0.00 to 0.61 | 0.0244 | 0.0024 | 0.0067 | 0.0118 | 0.0035 |
| 0.61 to 1.22 | 0.1405 | 0.0163 | 0.0452 | 0.0707 | 0.0083 |
| 1.22 to 1.83 | 0.1813 | 0.0184 | 0.0713 | 0.0781 | 0.0136 |
| 1.83 to 2.44 | 0.1785 | 0.0368 | 0.0652 | 0.0593 | 0.0172 |
| 2.44 to 3.05 | 0.1268 | 0.0230 | 0.0505 | 0.0299 | 0.0234 |
| 3.05 to 3.67 | 0.1891 | 0.0321 | 0.0712 | 0.0493 | 0.0365 |
| 3.67 to 4.28 | 0.2130 | 0.0194 | 0.0861 | 0.0343 | 0.0732 |
| 4.28 to 4.89 | 0.1904 | 0.0247 | 0.0583 | 0.0159 | 0.0914 |
| 4.89 to 5.50 | 0.0787 | 0.0000 | 0.0111 | 0.0000 | 0.0675 |
| 5.50 to 6.11 | 0.0344 | 0.0008 | 0.0240 | 0.0009 | 0.0088 |
| 6.11 to 6.72 | 0.0952 | 0.0446 | 0.0451 | 0.0055 | 0.0000 |
| 6.72 to 7.33 | 0.0527 | 0.0261 | 0.0240 | 0.0026 | 0.0000 |
| 7.33 to 7.94 | 0.0204 | 0.0165 | 0.0021 | 0.0018 | 0.0000 |
| 7.94 to 8.55 | 0.0451 | 0.0328 | 0.0072 | 0.0051 | 0.0000 |
| 8.55 to 9.16 | 0.0591 | 0.0089 | 0.0426 | 0.0076 | 0.0000 |
| 9.16 to 9.77 | 0.1786 | 0.0015 | 0.1583 | 0.0182 | 0.0005 |
| 9.77 to 10.38 | 0.1603 | 0.0004 | 0.1474 | 0.0104 | 0.0020 |
| 10.38 to 11.00 | 0.3603 | 0.0002 | 0.3168 | 0.0045 | 0.0389 |
| 11.00 to 11.61 | 0.1860 | 0.0001 | 0.1632 | 0.0036 | 0.0191 |
| 11.61 to 12.22 | 0.0510 | 0.0000 | 0.0431 | 0.0000 | 0.0080 |
| 12.22 to 12.83 | 0.1339 | 0.0000 | 0.1207 | 0.0000 | 0.0132 |
| 12.83 to 13.44 | 0.0145 | 0.0000 | 0.0109 | 0.0000 | 0.0036 |
| 13.44 to 14.05 | 0.0476 | 0.0000 | 0.0475 | 0.0001 | 0.0000 |
| 14.05 to 14.66 | 0.0476 | 0.0001 | 0.0475 | 0.0000 | 0.0000 |
| 14.66 to 15.27 | 0.0476 | 0.0001 | 0.0474 | 0.0000 | 0.0000 |
| 15.27 to 15.88 | 0.0238 | 0.0207 | 0.0001 | 0.0030 | 0.0000 |
| 15.88 to 16.49 | 0.0476 | 0.0412 | 0.0002 | 0.0063 | 0.0000 |
| 16.49 to 17.10 | 0.0238 | 0.0205 | 0.0001 | 0.0032 | 0.0000 |
| 17.10 to 17.72 | 0.0183 | 0.0158 | 0.0001 | 0.0025 | 0.0000 |
| 17.72 to 18.33 | 0.0293 | 0.0252 | 0.0001 | 0.0041 | 0.0000 |

#### Heat capacity and entropy

With x = hν/kT, a mode adds k·x²eˣ/(eˣ − 1)² to the heat capacity, k[x/(eˣ − 1) − ln(1 − e⁻ˣ)] to the entropy, and hν/2 + kT ln(1 − e⁻ˣ) to the free energy. These are averaged over the mesh, and given per atom. The mean square frequency is 75.73 THz², which corresponds to a Debye temperature of (h/k)·√(5⟨ν²⟩/3) = 539 K.

| T (K) | Free energy (meV) | Energy (meV) | Entropy (k) | Cv (k) | Cv (J/(g K)) |
| --- | --- | --- | --- | --- | --- |
| 0 | 46.08 | 46.08 | 0.0000 | 0.0000 | 0.0000 |
| 30 | 45.87 | 46.48 | 0.2363 | 0.4059 | 0.0522 |
| 40 | 45.60 | 46.91 | 0.3778 | 0.5843 | 0.0751 |
| 50 | 45.21 | 47.48 | 0.5260 | 0.7471 | 0.0960 |
| 75 | 43.68 | 49.48 | 0.8970 | 1.0963 | 0.1409 |
| 100 | 41.36 | 52.18 | 1.2552 | 1.4034 | 0.1804 |
| 125 | 38.28 | 55.50 | 1.5982 | 1.6742 | 0.2152 |
| 150 | 34.48 | 59.36 | 1.9243 | 1.9023 | 0.2445 |
| 200 | 24.88 | 68.33 | 2.5209 | 2.2374 | 0.2876 |
| 250 | 12.87 | 78.47 | 3.0451 | 2.4525 | 0.3152 |
| 300 | −1.27 | 89.36 | 3.5055 | 2.5929 | 0.3332 |
| 350 | −17.27 | 100.74 | 3.9127 | 2.6875 | 0.3454 |
| 400 | −34.92 | 112.47 | 4.2762 | 2.7536 | 0.3539 |
| 450 | −54.06 | 124.45 | 4.6034 | 2.8012 | 0.3600 |
| 500 | −74.55 | 136.60 | 4.9004 | 2.8365 | 0.3646 |
| 600 | −119.09 | 161.26 | 5.4222 | 2.8841 | 0.3707 |
| 700 | −167.78 | 186.25 | 5.8691 | 2.9137 | 0.3745 |
| 800 | −220.08 | 211.45 | 6.2596 | 2.9333 | 0.3770 |
| 900 | −275.54 | 236.79 | 6.6059 | 2.9470 | 0.3788 |
| 1000 | −333.83 | 262.23 | 6.9169 | 2.9568 | 0.3800 |

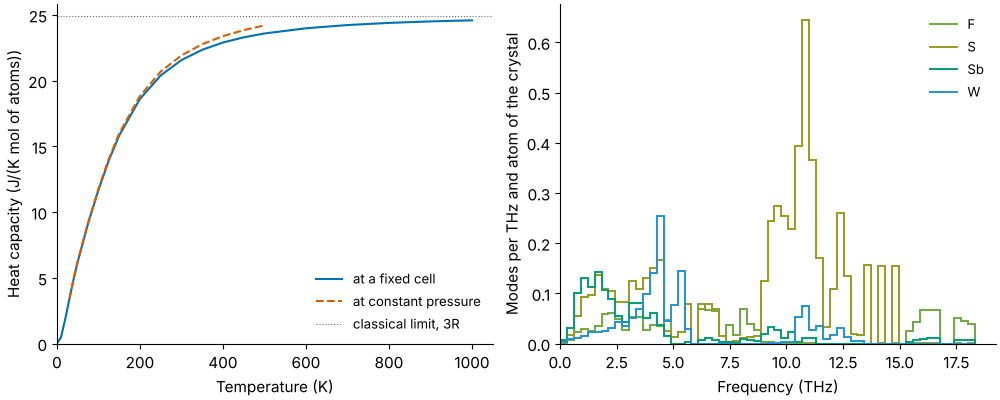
The lattice's heat capacity in S7 (left), and the density of the phonons from which it comes, divided among the elements by their shares of each mode's kinetic energy (right). The curve at constant pressure ends before the strain from warming passes 1.7% in the mean or 3% in one direction.

#### Stiffness

The cell was strained by ±0.6% in each of the six Voigt directions, with shears as engineering strains, and its atoms were relaxed each time. x, y and z are the Cartesian axes in which the conventional cell's unit vectors are a = (1.000, 0.000, 0.002), b = (0.010, 1.000, 0.003), c = (0.122, 0.064, 0.990). Stresses are in GPa, and positive in tension.

| Strain | xx | yy | zz | yz | xz | xy | Energy (meV/atom) | Largest shift (Å) |
| --- | --- | --- | --- | --- | --- | --- | --- | --- |
| +xx | 0.660 | 0.147 | 0.049 | −0.002 | 0.003 | −0.013 | 0.271 | 0.035 |
| −xx | −0.686 | −0.153 | −0.051 | 0.002 | −0.004 | 0.013 | 0.278 | 0.035 |
| +yy | 0.151 | 0.668 | 0.048 | −0.006 | 0.007 | −0.023 | 0.274 | 0.024 |
| −yy | −0.149 | −0.697 | −0.051 | 0.006 | −0.007 | 0.022 | 0.282 | 0.026 |
| +zz | 0.049 | 0.047 | 0.116 | −0.003 | −0.001 | 0.001 | 0.048 | 0.030 |
| −zz | −0.053 | −0.052 | −0.125 | 0.003 | 0.001 | 0.000 | 0.050 | 0.030 |
| +yz | −0.002 | −0.006 | −0.004 | 0.024 | 0.010 | 0.004 | 0.010 | 0.024 |
| −yz | 0.003 | 0.006 | 0.003 | −0.025 | −0.010 | −0.005 | 0.010 | 0.023 |
| +xz | 0.003 | 0.007 | −0.001 | 0.009 | 0.031 | 0.005 | 0.013 | 0.019 |
| −xz | −0.002 | −0.007 | 0.001 | −0.010 | −0.032 | −0.005 | 0.013 | 0.018 |
| +xy | −0.017 | −0.024 | 0.000 | 0.004 | 0.004 | 0.241 | 0.098 | 0.019 |
| −xy | 0.010 | 0.021 | −0.001 | −0.005 | −0.005 | −0.241 | 0.098 | 0.021 |

Each column of the stiffness is the difference between two such stresses over 0.012. So C₁₁ = (0.660 − (−0.686))/0.012 = 112.2 GPa. Making the matrix symmetric and giving it the relaxed structure's symmetry changes no entry by more than 0.1 GPa.

| C (GPa) | xx | yy | zz | yz | xz | xy |
| --- | --- | --- | --- | --- | --- | --- |
| xx | 112.2 | 25.0 | 8.4 | −0.4 | 0.5 | −2.2 |
| yy | 25.0 | 113.8 | 8.3 | −1.0 | 1.1 | −3.7 |
| zz | 8.4 | 8.3 | 20.1 | −0.5 | −0.2 | 0.1 |
| yz | −0.4 | −1.0 | −0.5 | 4.1 | 1.6 | 0.7 |
| xz | 0.5 | 1.1 | −0.2 | 1.6 | 5.3 | 0.8 |
| xy | −2.2 | −3.7 | 0.1 | 0.7 | 0.8 | 40.2 |

Its least eigenvalue is 3.0 GPa, so it resists every strain. Its inverse is the compliance S, and one over the sum of S's upper left nine entries is the static bulk modulus under even pressure, 18.1 GPa.

#### Grüneisen parameters

The force constants were calculated again in each of the twelve strained cells. A mode with eigenvector e and angular frequency ω then has γᵢ = −⟨e|∂D/∂εᵢ|e⟩/(2ω²) = −∂ln ω/∂εᵢ, where D is the dynamical matrix, and its volume parameter is the mean of γ along x, y and z. The optical modes at Γ are these. Modes within 0.005 THz share their mean. No separate long-range electric term is added to the phonons, so the splitting of longitudinal from transverse optical modes is missing at Γ and rough near it.

| Mode | THz | Mostly | γ xx | γ yy | γ zz | γ volume |
| --- | --- | --- | --- | --- | --- | --- |
| 4 | 0.31 | Sb 34% | −1.55 | 2.25 | 2.87 | 1.19 |
| 5 | 0.48 | Sb 45% | 1.63 | 0.60 | 4.53 | 2.25 |
| 6 | 0.60 | Sb 48% | 1.91 | 2.78 | 2.88 | 2.52 |
| 7 | 0.74 | Sb 56% | 0.32 | −0.71 | 4.86 | 1.49 |
| 8 | 0.94 | Sb 52% | 1.16 | 3.06 | 5.18 | 3.13 |
| 9 | 1.10 | Sb 43% | 1.43 | 0.88 | 4.24 | 2.18 |
| 10 | 1.17 | Sb 60% | 1.22 | 0.39 | 3.71 | 1.77 |
| 11 | 1.18 | Sb 62% | 1.70 | 1.92 | 4.46 | 2.70 |
| 12 | 1.28 | Sb 43% | 2.13 | 0.41 | 2.67 | 1.74 |
| 13 | 1.40 | S 57% | 2.96 | 0.54 | 1.22 | 1.57 |
| 14 | 1.44 | S 64% | 1.57 | 1.59 | 3.44 | 2.20 |
| 15 | 1.60 | S 44% | 2.41 | 1.07 | 2.09 | 1.86 |
| 16 | 1.68 | S 62% | 3.13 | 2.04 | 2.06 | 2.41 |
| 17 | 1.75 | Sb 52% | 0.38 | 0.78 | 1.37 | 0.84 |
| 18 | 1.92 | Sb 40% | 1.75 | 1.47 | 1.97 | 1.73 |
| 19 | 1.98 | S 44% | 1.82 | 1.08 | 2.57 | 1.82 |
| 20 | 2.06 | F 52% | 1.30 | 0.32 | 2.53 | 1.38 |
| 21 | 2.08 | S 47% | 0.79 | 1.68 | 2.97 | 1.81 |
| 22 | 2.28 | F 44% | 1.97 | 1.74 | 1.49 | 1.74 |
| 23 | 2.42 | S 45% | 0.61 | 0.77 | 1.54 | 0.97 |
| 24 | 2.52 | Sb 38% | 1.46 | 1.26 | 0.70 | 1.14 |
| 25 | 2.62 | S 39% | 1.36 | 0.49 | 1.41 | 1.09 |
| 26 | 2.68 | S 41% | 1.23 | 0.75 | 0.95 | 0.97 |
| 27 | 2.85 | W 70% | −0.04 | 2.00 | 0.27 | 0.74 |
| 28 | 2.90 | W 70% | −0.04 | 2.04 | 0.34 | 0.78 |
| 29 | 2.94 | Sb 49% | 0.37 | 0.95 | 1.13 | 0.81 |
| 30 | 3.09 | F 51% | 1.83 | 1.13 | 0.50 | 1.15 |
| 31 | 3.16 | Sb 59% | −0.55 | 0.69 | 0.64 | 0.26 |
| 32 | 3.27 | S 65% | −0.58 | 0.47 | 0.66 | 0.18 |
| 33 | 3.31 | S 65% | 0.78 | 1.06 | 0.83 | 0.89 |
| 34 | 3.55 | S 58% | 0.45 | 0.49 | 1.11 | 0.68 |
| 35 | 3.62 | W 68% | 2.16 | 0.87 | 0.04 | 1.03 |
| 36 | 3.63 | W 68% | 2.15 | 0.84 | 0.14 | 1.04 |
| 37 | 3.66 | S 40% | 1.12 | 0.59 | 0.46 | 0.72 |
| 38 | 3.78 | S 56% | −0.04 | 0.85 | 0.89 | 0.56 |
| 39 | 3.86 | S 70% | 0.72 | 0.79 | 2.10 | 1.20 |
| 40 | 3.89 | S 53% | 0.58 | 1.10 | 0.71 | 0.80 |
| 41 | 4.02 | W 75% | 1.75 | 0.90 | 0.07 | 0.91 |
| 42 | 4.10 | S 40% | −0.24 | 0.95 | 1.10 | 0.60 |
| 43 | 4.13 | S 46% | 0.69 | 1.15 | 0.97 | 0.94 |
| 44 | 4.37 | W 86% | 1.33 | 1.27 | 0.08 | 0.89 |
| 45 | 4.39 | S 52% | 1.41 | 0.85 | 0.32 | 0.86 |
| 46 | 4.39 | W 75% | 1.41 | 0.85 | 0.32 | 0.86 |
| 47 | 4.40 | W 52% | 1.06 | 1.16 | 0.43 | 0.88 |
| 48 | 4.43 | S 54% | 0.71 | 1.18 | 0.87 | 0.92 |
| 49 | 4.58 | W 82% | 1.06 | 1.19 | −0.04 | 0.74 |
| 50 | 4.63 | W 82% | 1.09 | 1.08 | 0.06 | 0.74 |
| 51 | 4.66 | W 85% | 0.07 | 2.92 | 0.04 | 1.01 |
| 52 | 4.68 | W 85% | 0.05 | 2.92 | 0.04 | 1.01 |
| 53 | 4.74 | F 57% | 0.81 | 1.92 | 1.63 | 1.45 |
| 54 | 5.37 | W 89% | 1.83 | 0.41 | 0.04 | 0.76 |
| 55 | 5.60 | S 90% | 0.67 | 0.84 | 0.49 | 0.67 |
| 56 | 5.72 | W 83% | 1.33 | 1.45 | −0.01 | 0.92 |
| 57 | 5.73 | W 83% | 1.32 | 1.46 | 0.01 | 0.93 |
| 58 | 6.31 | F 91% | 0.21 | −0.24 | 0.28 | 0.08 |
| 59 | 6.38 | S 77% | 0.22 | 0.42 | −0.07 | 0.19 |
| 60 | 6.41 | S 59% | 0.39 | 0.52 | 0.11 | 0.34 |
| 61 | 6.59 | S 50% | 0.60 | 0.80 | 0.26 | 0.55 |
| 62 | 6.90 | F 63% | 0.77 | 0.57 | 0.03 | 0.45 |
| 63 | 7.00 | S 73% | 0.32 | 1.10 | 0.14 | 0.52 |
| 64 | 7.67 | F 90% | 0.55 | 0.70 | 0.12 | 0.46 |
| 65 | 7.75 | S 75% | −1.36 | 0.06 | −0.26 | −0.52 |
| 66 | 8.09 | F 86% | 0.42 | 0.03 | 0.10 | 0.18 |
| 67 | 8.59 | F 80% | 0.28 | 0.53 | 0.39 | 0.40 |
| 68 | 8.98 | S 84% | 0.67 | 0.36 | 0.09 | 0.37 |
| 69 | 9.01 | S 100% | 0.70 | 0.22 | 0.06 | 0.33 |
| 70 | 9.06 | S 100% | 0.24 | 0.65 | 0.04 | 0.31 |
| 71 | 9.17 | S 84% | 0.22 | 0.59 | −0.08 | 0.24 |
| 72 | 9.26 | S 78% | 0.01 | 0.39 | 0.23 | 0.21 |
| 73 | 9.40 | S 83% | 0.09 | 0.48 | −0.08 | 0.17 |
| 74 | 9.60 | S 88% | 0.49 | 0.09 | −0.24 | 0.11 |
| 75 | 9.67 | S 93% | 0.89 | 0.38 | 0.02 | 0.43 |
| 76 | 9.67 | S 98% | 0.89 | 0.38 | 0.02 | 0.43 |
| 77 | 9.69 | S 86% | 0.43 | 0.47 | 0.01 | 0.30 |
| 78 | 9.75 | S 88% | 0.10 | 0.32 | −0.04 | 0.13 |
| 79 | 9.81 | S 89% | 0.30 | 0.19 | −0.22 | 0.09 |
| 80 | 9.86 | S 99% | 0.80 | 0.67 | 0.05 | 0.51 |
| 81 | 10.33 | S 83% | 0.13 | 0.36 | 0.22 | 0.23 |
| 82 | 10.37 | S 99% | 0.97 | 0.64 | 0.06 | 0.56 |
| 83 | 10.41 | S 99% | 0.89 | 0.74 | 0.14 | 0.59 |
| 84 | 10.54 | S 82% | 0.59 | 1.04 | 0.02 | 0.55 |
| 85 | 10.58 | S 91% | 0.39 | 1.31 | 0.04 | 0.58 |
| 86 | 10.59 | S 96% | 0.35 | 1.38 | 0.04 | 0.59 |
| 87 | 10.65 | S 91% | 1.11 | 0.52 | 0.03 | 0.55 |
| 88 | 10.68 | S 91% | 1.03 | 0.61 | 0.04 | 0.56 |
| 89 | 10.70 | S 84% | 1.03 | 0.56 | 0.05 | 0.55 |
| 90 | 10.72 | S 91% | 1.02 | 0.69 | 0.07 | 0.59 |
| 91 | 10.74 | S 95% | 0.88 | 0.81 | 0.09 | 0.60 |
| 92 | 10.82 | S 82% | 0.95 | 0.48 | 0.01 | 0.48 |
| 93 | 10.86 | S 92% | 0.96 | 0.71 | 0.06 | 0.58 |
| 94 | 10.87 | S 91% | 0.74 | 0.90 | 0.06 | 0.57 |
| 95 | 10.89 | S 92% | 0.55 | 0.91 | 0.08 | 0.51 |
| 96 | 10.89 | S 83% | 0.18 | 0.36 | 0.15 | 0.23 |
| 97 | 10.92 | S 90% | 0.95 | 0.70 | 0.08 | 0.58 |
| 98 | 10.95 | S 78% | 0.40 | 0.84 | 0.08 | 0.44 |
| 99 | 10.98 | S 82% | 0.17 | 0.31 | 0.21 | 0.23 |
| 100 | 11.05 | S 88% | 0.57 | 1.36 | 0.06 | 0.66 |
| 101 | 11.06 | S 88% | 0.57 | 1.36 | 0.06 | 0.66 |
| 102 | 11.16 | S 84% | 1.00 | 1.07 | 0.03 | 0.70 |
| 103 | 11.18 | S 84% | 0.98 | 1.11 | 0.05 | 0.71 |
| 104 | 11.24 | S 98% | 1.59 | 0.36 | 0.09 | 0.68 |
| 105 | 11.45 | S 83% | 1.03 | 0.82 | 0.08 | 0.64 |
| 106 | 11.88 | S 80% | 0.66 | 0.60 | 0.08 | 0.45 |
| 107 | 11.88 | S 79% | 0.71 | 0.62 | 0.08 | 0.47 |
| 108 | 12.02 | S 89% | 0.30 | 0.42 | 0.10 | 0.27 |
| 109 | 12.05 | S 89% | 0.30 | 0.38 | 0.15 | 0.28 |
| 110 | 12.39 | S 91% | 0.24 | 0.61 | 0.11 | 0.32 |
| 111 | 12.46 | S 92% | 0.33 | 0.44 | 0.07 | 0.28 |
| 112 | 12.48 | S 92% | 0.34 | 0.44 | 0.15 | 0.31 |
| 113 | 12.69 | S 99% | 0.27 | 0.29 | 0.14 | 0.24 |
| 114 | 13.45 | S 75% | 0.55 | 0.56 | 0.07 | 0.39 |
| 115 | 13.48 | S 100% | 0.37 | 0.49 | 0.08 | 0.31 |
| 116 | 13.60 | S 100% | 0.16 | 0.60 | −0.04 | 0.24 |
| 117 | 14.23 | S 100% | 0.08 | 0.54 | 0.17 | 0.26 |
| 118 | 14.32 | S 100% | 0.00 | 0.27 | 0.15 | 0.14 |
| 119 | 14.72 | S 100% | 0.16 | 0.34 | 0.00 | 0.17 |
| 120 | 14.88 | S 100% | −0.04 | 0.09 | 0.09 | 0.05 |
| 121 | 15.43 | F 87% | −0.37 | −0.52 | −0.44 | −0.44 |
| 122 | 15.91 | F 87% | −0.52 | −0.36 | −0.15 | −0.34 |
| 123 | 16.37 | F 86% | −0.22 | −0.44 | −0.46 | −0.37 |
| 124 | 16.60 | F 87% | −0.24 | −0.47 | −0.49 | −0.40 |
| 125 | 17.56 | F 86% | −0.08 | −0.39 | −0.57 | −0.35 |
| 126 | 18.33 | F 85% | −0.09 | −0.25 | −0.26 | −0.20 |

Over the whole mesh, with the branches numbered by frequency at each wave vector:

| Branch | Range (THz) | Mean γ | Its standard deviation | Heat capacity at 300 K (k) | Mostly |
| --- | --- | --- | --- | --- | --- |
| 1 | 0.04 to 0.76 | 2.28 | 3.41 | 0.986 | Sb 51% |
| 2 | 0.21 to 0.91 | 1.56 | 0.66 | 0.999 | Sb 54% |
| 3 | 0.34 to 1.01 | 1.60 | 0.51 | 0.999 | Sb 54% |
| 4 | 0.43 to 1.10 | 1.42 | 0.44 | 0.998 | Sb 51% |
| 5 | 0.53 to 1.21 | 1.42 | 0.38 | 0.998 | Sb 47% |
| 6 | 0.60 to 1.38 | 1.48 | 0.35 | 0.997 | Sb 48% |
| 7 | 0.75 to 1.50 | 1.62 | 0.36 | 0.997 | Sb 49% |
| 8 | 0.85 to 1.60 | 1.48 | 0.43 | 0.996 | Sb 47% |
| 9 | 1.03 to 1.64 | 1.64 | 0.36 | 0.996 | Sb 45% |
| 10 | 1.13 to 1.69 | 1.69 | 0.33 | 0.995 | Sb 41% |
| 11 | 1.18 to 1.74 | 1.77 | 0.36 | 0.995 | Sb 44% |
| 12 | 1.28 to 1.82 | 1.71 | 0.26 | 0.995 | Sb 46% |
| 13 | 1.39 to 1.89 | 1.61 | 0.29 | 0.994 | Sb 43% |
| 14 | 1.45 to 1.96 | 1.62 | 0.26 | 0.993 | S 41% |
| 15 | 1.55 to 2.08 | 1.60 | 0.29 | 0.993 | S 43% |
| 16 | 1.68 to 2.15 | 1.64 | 0.32 | 0.992 | S 43% |
| 17 | 1.73 to 2.21 | 1.51 | 0.29 | 0.992 | Sb 34% |
| 18 | 1.90 to 2.29 | 1.56 | 0.29 | 0.991 | Sb 33% |
| 19 | 1.96 to 2.40 | 1.49 | 0.22 | 0.990 | S 35% |
| 20 | 2.01 to 2.51 | 1.47 | 0.21 | 0.989 | S 38% |
| 21 | 2.09 to 2.60 | 1.40 | 0.24 | 0.989 | S 37% |
| 22 | 2.20 to 2.64 | 1.34 | 0.16 | 0.988 | S 33% |
| 23 | 2.26 to 2.79 | 1.17 | 0.22 | 0.987 | S 38% |
| 24 | 2.30 to 2.97 | 1.12 | 0.19 | 0.985 | S 44% |
| 25 | 2.42 to 3.04 | 1.18 | 0.18 | 0.984 | S 44% |
| 26 | 2.61 to 3.09 | 1.20 | 0.18 | 0.983 | S 40% |
| 27 | 2.64 to 3.20 | 1.08 | 0.17 | 0.982 | S 39% |
| 28 | 2.69 to 3.25 | 1.01 | 0.22 | 0.981 | S 41% |
| 29 | 2.82 to 3.30 | 1.05 | 0.15 | 0.979 | S 37% |
| 30 | 3.04 to 3.40 | 1.02 | 0.13 | 0.978 | S 39% |
| 31 | 3.10 to 3.41 | 1.04 | 0.16 | 0.977 | S 39% |
| 32 | 3.23 to 3.50 | 0.94 | 0.23 | 0.976 | S 41% |
| 33 | 3.26 to 3.55 | 0.95 | 0.36 | 0.975 | S 33% |
| 34 | 3.36 to 3.67 | 0.98 | 0.21 | 0.974 | S 34% |
| 35 | 3.47 to 3.74 | 0.92 | 0.26 | 0.973 | S 38% |
| 36 | 3.56 to 3.84 | 0.94 | 0.26 | 0.971 | S 44% |
| 37 | 3.62 to 3.88 | 1.00 | 0.15 | 0.970 | S 43% |
| 38 | 3.65 to 3.97 | 0.96 | 0.20 | 0.969 | S 43% |
| 39 | 3.66 to 4.04 | 0.90 | 0.16 | 0.968 | W 42% |
| 40 | 3.77 to 4.13 | 0.89 | 0.14 | 0.967 | S 41% |
| 41 | 3.91 to 4.17 | 0.87 | 0.17 | 0.966 | W 44% |
| 42 | 4.02 to 4.23 | 0.83 | 0.15 | 0.965 | S 38% |
| 43 | 4.05 to 4.29 | 0.83 | 0.13 | 0.964 | S 38% |
| 44 | 4.11 to 4.37 | 0.82 | 0.13 | 0.963 | W 42% |
| 45 | 4.15 to 4.41 | 0.82 | 0.13 | 0.962 | W 40% |
| 46 | 4.16 to 4.43 | 0.84 | 0.10 | 0.961 | W 52% |
| 47 | 4.22 to 4.46 | 0.84 | 0.07 | 0.960 | W 53% |
| 48 | 4.33 to 4.49 | 0.85 | 0.07 | 0.959 | W 54% |
| 49 | 4.40 to 4.55 | 0.84 | 0.09 | 0.959 | W 52% |
| 50 | 4.43 to 4.60 | 0.88 | 0.08 | 0.958 | W 48% |
| 51 | 4.47 to 4.80 | 1.01 | 0.24 | 0.956 | W 55% |
| 52 | 4.57 to 5.03 | 1.35 | 0.22 | 0.953 | F 42% |
| 53 | 4.67 to 5.22 | 0.95 | 0.14 | 0.948 | W 81% |
| 54 | 4.82 to 5.36 | 0.88 | 0.15 | 0.945 | W 82% |
| 55 | 5.19 to 5.62 | 0.84 | 0.06 | 0.941 | W 77% |
| 56 | 5.26 to 5.70 | 0.86 | 0.04 | 0.939 | W 84% |
| 57 | 5.63 to 5.73 | 0.84 | 0.04 | 0.934 | S 85% |
| 58 | 6.29 to 6.33 | 0.13 | 0.03 | 0.919 | F 55% |
| 59 | 6.34 to 6.39 | 0.14 | 0.04 | 0.918 | S 49% |
| 60 | 6.42 to 6.50 | 0.43 | 0.05 | 0.915 | S 52% |
| 61 | 6.54 to 6.60 | 0.51 | 0.04 | 0.913 | S 48% |
| 62 | 6.77 to 6.91 | 0.41 | 0.06 | 0.906 | F 78% |
| 63 | 6.99 to 7.04 | 0.49 | 0.03 | 0.901 | S 82% |
| 64 | 7.27 to 7.70 | 0.41 | 0.04 | 0.889 | F 86% |
| 65 | 7.80 to 8.18 | 0.16 | 0.19 | 0.871 | F 77% |
| 66 | 8.07 to 8.56 | 0.28 | 0.18 | 0.862 | F 64% |
| 67 | 8.58 to 8.99 | 0.33 | 0.08 | 0.850 | S 55% |
| 68 | 8.97 to 9.04 | 0.33 | 0.04 | 0.844 | S 81% |
| 69 | 9.01 to 9.23 | 0.26 | 0.09 | 0.839 | S 89% |
| 70 | 9.07 to 9.29 | 0.21 | 0.08 | 0.836 | S 86% |
| 71 | 9.17 to 9.48 | 0.27 | 0.09 | 0.833 | S 89% |
| 72 | 9.26 to 9.55 | 0.25 | 0.12 | 0.831 | S 88% |
| 73 | 9.37 to 9.64 | 0.21 | 0.14 | 0.828 | S 88% |
| 74 | 9.43 to 9.70 | 0.28 | 0.17 | 0.826 | S 92% |
| 75 | 9.50 to 9.81 | 0.33 | 0.16 | 0.823 | S 92% |
| 76 | 9.66 to 9.95 | 0.33 | 0.13 | 0.820 | S 89% |
| 77 | 9.70 to 10.00 | 0.39 | 0.14 | 0.818 | S 93% |
| 78 | 9.75 to 10.02 | 0.42 | 0.15 | 0.816 | S 95% |
| 79 | 9.82 to 10.17 | 0.37 | 0.18 | 0.812 | S 93% |
| 80 | 9.87 to 10.23 | 0.40 | 0.20 | 0.809 | S 93% |
| 81 | 10.05 to 10.33 | 0.39 | 0.16 | 0.804 | S 90% |
| 82 | 10.13 to 10.39 | 0.34 | 0.18 | 0.802 | S 89% |
| 83 | 10.16 to 10.49 | 0.45 | 0.19 | 0.799 | S 93% |
| 84 | 10.30 to 10.60 | 0.44 | 0.18 | 0.796 | S 90% |
| 85 | 10.47 to 10.63 | 0.55 | 0.03 | 0.792 | S 86% |
| 86 | 10.54 to 10.65 | 0.56 | 0.02 | 0.791 | S 85% |
| 87 | 10.56 to 10.67 | 0.56 | 0.02 | 0.790 | S 87% |
| 88 | 10.58 to 10.69 | 0.55 | 0.03 | 0.789 | S 86% |
| 89 | 10.66 to 10.71 | 0.54 | 0.04 | 0.788 | S 86% |
| 90 | 10.68 to 10.76 | 0.55 | 0.04 | 0.787 | S 88% |
| 91 | 10.69 to 10.81 | 0.57 | 0.03 | 0.786 | S 89% |
| 92 | 10.72 to 10.83 | 0.56 | 0.03 | 0.785 | S 89% |
| 93 | 10.75 to 10.85 | 0.54 | 0.05 | 0.784 | S 89% |
| 94 | 10.77 to 10.89 | 0.54 | 0.05 | 0.783 | S 89% |
| 95 | 10.84 to 10.93 | 0.50 | 0.04 | 0.782 | S 88% |
| 96 | 10.86 to 10.97 | 0.47 | 0.10 | 0.780 | S 88% |
| 97 | 10.87 to 11.02 | 0.44 | 0.12 | 0.779 | S 88% |
| 98 | 10.88 to 11.06 | 0.43 | 0.13 | 0.778 | S 89% |
| 99 | 10.97 to 11.09 | 0.42 | 0.15 | 0.777 | S 89% |
| 100 | 11.00 to 11.13 | 0.54 | 0.14 | 0.775 | S 90% |
| 101 | 11.07 to 11.28 | 0.65 | 0.04 | 0.772 | S 93% |
| 102 | 11.12 to 11.38 | 0.66 | 0.03 | 0.770 | S 92% |
| 103 | 11.18 to 11.46 | 0.65 | 0.04 | 0.768 | S 87% |
| 104 | 11.21 to 11.51 | 0.64 | 0.03 | 0.766 | S 85% |
| 105 | 11.29 to 11.72 | 0.60 | 0.05 | 0.763 | S 82% |
| 106 | 11.34 to 11.86 | 0.55 | 0.07 | 0.758 | S 81% |
| 107 | 11.70 to 12.25 | 0.37 | 0.10 | 0.741 | S 84% |
| 108 | 12.03 to 12.31 | 0.30 | 0.05 | 0.736 | S 89% |
| 109 | 12.07 to 12.34 | 0.32 | 0.05 | 0.733 | S 88% |
| 110 | 12.29 to 12.44 | 0.32 | 0.01 | 0.729 | S 90% |
| 111 | 12.39 to 12.57 | 0.31 | 0.03 | 0.726 | S 90% |
| 112 | 12.44 to 12.65 | 0.30 | 0.03 | 0.723 | S 91% |
| 113 | 12.52 to 12.86 | 0.30 | 0.05 | 0.719 | S 93% |
| 114 | 12.55 to 13.43 | 0.39 | 0.05 | 0.708 | S 80% |
| 115 | 13.48 to 13.49 | 0.31 | 0.00 | 0.688 | S 100% |
| 116 | 13.60 to 13.61 | 0.24 | 0.00 | 0.684 | S 100% |
| 117 | 14.21 to 14.24 | 0.26 | 0.00 | 0.661 | S 100% |
| 118 | 14.29 to 14.32 | 0.13 | 0.01 | 0.658 | S 100% |
| 119 | 14.69 to 14.72 | 0.16 | 0.00 | 0.643 | S 100% |
| 120 | 14.83 to 14.89 | 0.04 | 0.01 | 0.637 | S 100% |
| 121 | 15.42 to 15.78 | −0.43 | 0.01 | 0.609 | F 87% |
| 122 | 15.91 to 16.08 | −0.37 | 0.03 | 0.595 | F 87% |
| 123 | 16.25 to 16.36 | −0.37 | 0.02 | 0.584 | F 86% |
| 124 | 16.58 to 16.63 | −0.37 | 0.01 | 0.573 | F 86% |
| 125 | 17.55 to 17.79 | −0.33 | 0.01 | 0.535 | F 86% |
| 126 | 17.83 to 18.32 | −0.25 | 0.03 | 0.520 | F 86% |

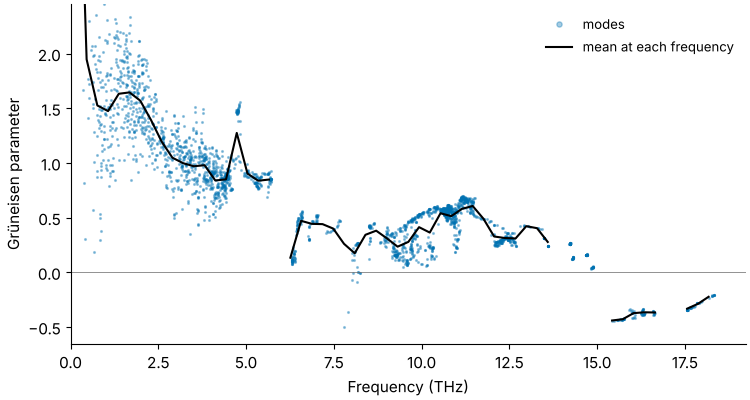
The volume Grüneisen parameters of 2,500 modes of S7 picked at random from the mesh, of which 17 lie outside the plot. A positive one softens as the crystal swells. Modes with a negative one hold 3.4% of the heat capacity at 300 K.

#### Expansion to first order

Warming at a fixed cell builds up a thermal pressure, positive in compression, whose slope with temperature is Σ c·γᵢ/V over the modes, where c is a mode's heat capacity. Letting the cell yield turns that into α = S·Σ c·γ/V. At 300 K, Cv = 2.5929 k per atom and V = 21.768 Å³ per atom, so Cv/V = 1.6445 MPa/K.

| Direction | γ, weighted by heat capacity | Thermal pressure's slope (MPa/K) | α (10⁻⁶/K) |
| --- | --- | --- | --- |
| xx | 0.869 | 1.429 | 7.34 |
| yy | 0.783 | 1.288 | 5.55 |
| zz | 0.704 | 1.158 | 53.40 |
| yz | 0.072 | 0.119 | 25.13 |
| xz | 0.131 | 0.215 | 33.95 |
| xy | −0.101 | −0.166 | −4.42 |

The first three add up to a volume coefficient of 66.3×10⁻⁶/K, and the shears are engineering strains. The tensor's principal values are −3.4, 8.5, 61.3×10⁻⁶/K. Zero-point motion alone swells the static cell by 0.43% in volume. The heat capacity at constant pressure adds T·V·α·C·α, which is 0.0428 k per atom at 300 K.

| T (K) | γ = αBV/Cv | α along a (10⁻⁶/K) | along b | along c | α volume | Volume over the static one (%) | Cp (J/(K mol of atoms)) |
| --- | --- | --- | --- | --- | --- | --- | --- |
| 30 | 2.128 | 0.78 | −0.37 | 32.71 | 30.31 | 0.475 | 3.383 |
| 40 | 1.854 | 1.50 | −0.04 | 39.83 | 38.01 | 0.509 | 4.875 |
| 50 | 1.666 | 2.15 | 0.39 | 44.74 | 43.67 | 0.550 | 6.239 |
| 75 | 1.361 | 3.42 | 1.46 | 51.59 | 52.36 | 0.671 | 9.172 |
| 100 | 1.160 | 4.39 | 2.41 | 54.74 | 57.14 | 0.809 | 11.758 |
| 125 | 1.023 | 5.17 | 3.20 | 56.32 | 60.12 | 0.956 | 14.043 |
| 150 | 0.930 | 5.78 | 3.84 | 57.17 | 62.10 | 1.108 | 15.973 |
| 200 | 0.820 | 6.61 | 4.71 | 57.89 | 64.42 | 1.425 | 18.826 |
| 250 | 0.762 | 7.11 | 5.24 | 58.12 | 65.62 | 1.751 | 20.682 |
| 300 | 0.729 | 7.42 | 5.57 | 58.18 | 66.29 | 2.081 | 21.914 |
| 350 | 0.707 | 7.63 | 5.79 | 58.18 | 66.71 | 2.413 | 22.766 |
| 400 | 0.693 | 7.76 | 5.94 | 58.17 | 66.98 | 2.748 | 23.380 |
| 450 | 0.683 | 7.86 | 6.04 | 58.16 | 67.16 | 3.083 | 23.839 |
| 500 | 0.676 | 7.94 | 6.12 | 58.14 | 67.29 | 3.419 | 24.196 |

Under 30 K the mesh is too coarse for the few modes that count. By 600 K the strain from warming has passed 1.7% in the mean or 3% in one direction, and a theory of first order gives no value.

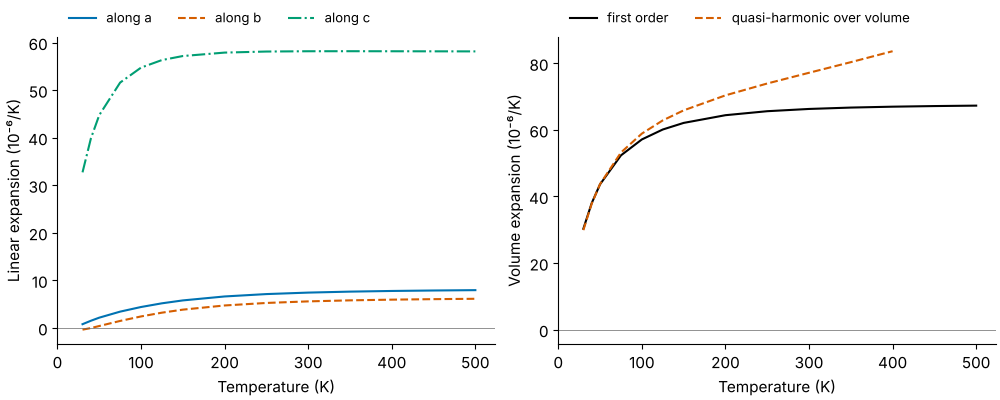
The coefficients of thermal expansion of S7, along the conventional cell's axes to first order (left) and of its volume (right). The first-order curves end before the strain from warming passes 1.7% in the mean or 3% in one direction. The quasi-harmonic curve ends where its least free energy leaves the volumes in the fit, or at 1,000 K.

#### The quasi-harmonic approximation over volume

At each of these volumes the cell's shape and the atoms were relaxed in the static potential, and the phonons were calculated again. Energies are in meV per atom, the static one being measured from the static minimum.

| Change (%) | Volume (Å³/atom) | Static energy | Static pressure (GPa) | Lowest mode (THz) | Mean (THz) | Phonons' free energy at 0 K | 300 K | 600 K | 900 K | In the fit |
| --- | --- | --- | --- | --- | --- | --- | --- | --- | --- | --- |
| −3.5 | 21.006 | 1.73 | 0.779 | 0.09 | 7.494 | 46.49 | 0.50 | −115.64 | −270.39 | yes |
| −2.0 | 21.333 | 0.53 | 0.407 | 0.08 | 7.460 | 46.28 | −0.35 | −117.29 | −272.85 | yes |
| −1.0 | 21.550 | 0.13 | 0.192 | 0.07 | 7.443 | 46.17 | −0.83 | −118.23 | −274.25 | yes |
| 0.0 | 21.768 | 0.00 | 0.000 | 0.02i | 7.427 | 46.07 | −1.28 | −119.10 | −275.57 | yes |
| 1.0 | 21.986 | 0.12 | −0.171 | 0.07i | 7.409 | 45.96 | −1.78 | −120.08 | −277.00 | yes |
| 2.0 | 22.203 | 0.45 | −0.322 | 0.11i | 7.393 | 45.86 | −2.26 | −121.02 | −278.40 | yes |
| 3.5 | 22.530 | 1.31 | −0.514 | 0.16i | 7.371 | 45.73 | −3.01 | −122.49 | −280.60 | yes |
| 5.0 | 22.857 | 2.52 | −0.669 | 0.19i | 7.352 | 45.61 | −3.66 | −123.75 | −282.45 | no |
| 7.0 | 23.292 | 4.57 | −0.827 | 0.28i | 7.331 | 45.48 | −4.33 | −124.96 | −284.18 | no |
| 9.5 | 23.836 | 7.63 | −0.967 | 0.44i | 7.311 | 45.36 | −5.12 | −126.45 | −286.32 | no |

Modes that are imaginary or under 0.1 THz are left out of the sums, and take their entropy with them. So the fit uses the longest run of volumes round the static one in which a real lowest mode keeps a third of its frequency, the share that is left out changes by under 0.05%, the cell relaxed, and the results lie on smooth curves.

The static energy is fitted by a third-order Birch–Murnaghan curve, which gives the calculated pressures within 0.01 GPa, and the phonons' free energy by a parabola, which misses it at 300 K by at most 0.049 meV per atom. Their sum F is least at the equilibrium volume. There B = V·∂²F/∂V², α = (∂s/∂V)/B with s the entropy, and Cp = Cv + T·V·B·α².

| T (K) | Volume (Å³/atom) | B (GPa) | α volume (10⁻⁶/K) | The same to first order | Cp (J/(K mol of atoms)) |
| --- | --- | --- | --- | --- | --- |
| 0 | 21.8634 | 17.8 | 0.0 | 0.0 | 0.000 |
| 50 | 21.8885 | 17.5 | 43.8 | 43.7 | 6.269 |
| 75 | 21.9152 | 17.2 | 53.2 | 52.4 | 9.195 |
| 100 | 21.9460 | 16.9 | 58.9 | 57.1 | 11.775 |
| 125 | 21.9795 | 16.6 | 62.9 | 60.1 | 14.056 |
| 150 | 22.0150 | 16.3 | 65.9 | 62.1 | 15.982 |
| 200 | 22.0900 | 15.7 | 70.4 | 64.4 | 18.828 |
| 250 | 22.1700 | 15.1 | 73.9 | 65.6 | 20.680 |
| 300 | 22.2538 | 14.5 | 77.2 | 66.3 | 21.914 |
| 350 | 22.3418 | 13.9 | 80.3 | 66.7 | 22.773 |
| 400 | 22.4336 | 13.3 | 83.6 | 67.0 | 23.398 |

By 450 K the least free energy has left the volumes in the fit, and no value is given.

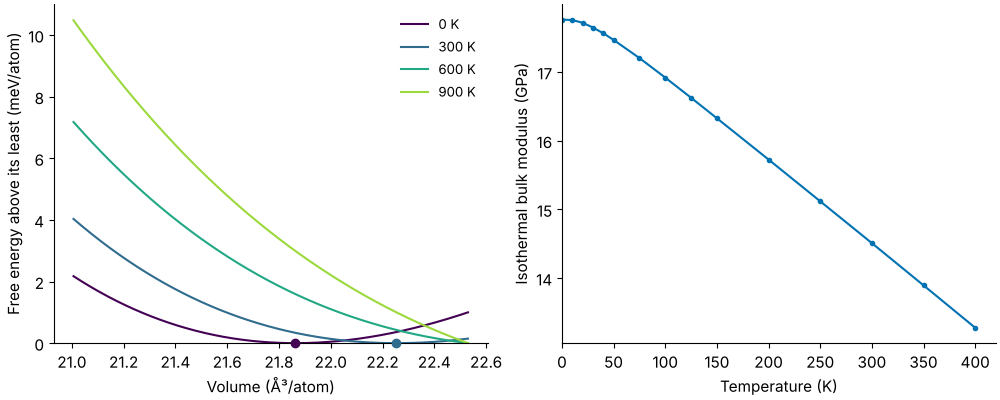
The fitted quasi-harmonic free energy of S7 against volume, each curve measured from its own lowest value, with a dot on each minimum that lies inside the range (left). The bulk modulus is the curvature at the minimum (right).

#### Error bars

The first-order calculation was repeated with a supercell of 168 atoms, a mesh of 10×6×2 and strains of ±1.0%. Its lowest mode is 0.21i THz. At 300 K the two runs give the following.

| Run | α along a (10⁻⁶/K) | along b | along c | α volume | γ = αBV/Cv | Static B (GPa) | Cp (J/(K mol of atoms)) | Entropy (J/(K mol of atoms)) |
| --- | --- | --- | --- | --- | --- | --- | --- | --- |
| Main | 7.42 | 5.57 | 58.18 | 66.29 | 0.73 | 18.07 | 21.91 | 29.15 |
| Repeated | 7.42 | 6.00 | 59.77 | 69.58 | 0.77 | 18.11 | 21.92 | 29.14 |

The fit over volume was repeated without an outer volume.

| Fit | B (GPa) | α volume (10⁻⁶/K) |
| --- | --- | --- |
| All volumes | 14.51 | 77.16 |
| Without the smallest | 13.23 | 87.70 |

| Value | Source | Arithmetic | Change |
| --- | --- | --- | --- |
| Volume expansion, first order (10⁻⁶/K) | supercell, mesh and strain | 69.58 − 66.29 | 3.29 |
| Volume expansion, first order (10⁻⁶/K) | the two theories | 77.16 − 66.29 | 10.87 |
| Volume expansion, quasi-harmonic over volume (10⁻⁶/K) | the two theories | 66.29 − 77.16 | −10.87 |
| Volume expansion, quasi-harmonic over volume (10⁻⁶/K) | the fit's range | 87.70 − 77.16 | 10.54 |
| Grüneisen parameter, αBV/Cv | supercell, mesh and strain | 0.77 − 0.73 | 0.04 |
| Grüneisen parameter, αBV/Cv | the two theories | 10.87 × 0.0110, which is BV/Cv in 10⁶ K | 0.12 |
| Cp (J/(K mol of atoms)) | supercell, mesh and strain | 21.92 − 21.91 | 0.01 |
| Cp (J/(K mol of atoms)) | the expansion's bar | 2 × 11.36/73.18 × 0.36, which is Cp − Cv; 73.18 is the sum of the principal expansions without their signs | 0.11 |
| Vibrational entropy (J/(K mol of atoms)) | supercell, mesh and strain | 29.14 − 29.15 | −0.01 |
| Static bulk modulus (GPa) | supercell, mesh and strain | 18.11 − 18.07 | 0.04 |
| Bulk modulus, quasi-harmonic over volume (GPa) | the fit's range | 13.23 − 14.51 | −1.28 |

A value's bar is the root of the sum of the squares of its changes, and at least one in the last place that is printed.

### The polymorph's values

| At 300 K | Value | Error bar | The bar covers |
| --- | --- | --- | --- |
| Volume expansion, first order (10⁻⁶/K) | 66.3 | ±11.4 | supercell, mesh and strain; the two theories |
| Volume expansion, quasi-harmonic over volume (10⁻⁶/K) | 77.2 | ±15.1 | the two theories; the fit's range |
| Grüneisen parameter, αBV/Cv | 0.73 | ±0.13 | supercell, mesh and strain; the two theories |
| Cp (J/(K mol of atoms)) | 21.91 | ±0.11 | supercell, mesh and strain; the expansion's bar |
| Vibrational entropy (J/(K mol of atoms)) | 29.15 | ±0.01 | supercell, mesh and strain |
| Static bulk modulus (GPa) | 18.1 | ±0.1 | supercell, mesh and strain |
| Bulk modulus, quasi-harmonic over volume (GPa) | 14.5 | ±1.3 | the fit's range |
| Cp (J/(g K)) | 0.339 | ±0.002 | supercell, mesh and strain; the expansion's bar |
| Debye temperature of the hot limit, from the mean square frequency (K) | 539 | not calculated | nothing |

The linear expansion of S7 at 300 K, to first order and in 10⁻⁶/K, is:

| Run | Along a | Along b | Along c | Least principal value | Middle | Greatest |
| --- | --- | --- | --- | --- | --- | --- |
| Main | 7.4 | 5.6 | 58.2 | −3.4 | 8.5 | 61.3 |
| Repeated with other settings | 7.4 | 6.0 | 59.8 | −0.7 | 8.3 | 62.0 |

As a test, six supercells were drawn from the harmonic phonons' own distribution of displacements, with zero-point motion. This is the rms force that the harmonic constants miss in them, as a share of the whole, at the first of 100, 300 and 600 K where it passes 40%. A large share need not shift an element's mean frequency much.

| T (K) | All atoms of S7 | F | S | Sb | W |
| --- | --- | --- | --- | --- | --- |
| 300 | 29% | 48% | 24% | 41% | 14% |

No bar covers anharmonicity beyond the quasi-harmonic level or the functional's error. For F in S7 48% of the rms force isn't harmonic at 300 K, so that element's motion is rough from there. No separate long-range electric term is added to the phonons, so the splitting of longitudinal from transverse optical modes is missing at Γ and rough near it. Values above room temperature assume that the phase survives.

## Thermal conductivity of the lattice of polymorph S7

The phonons here are calculated in the learned interatomic potential that was used for the structure search.

Phonons carry heat in two ways. Each mode travels as a particle until it is scattered, which gives κ = Σ c·v·v·τ/V from its heat capacity c, group velocity v and lifetime τ. Where branches lie closer together than their widths, heat also passes between them like a wave. That second part, the coherence, comes from the terms of the Green–Kubo formula that join two different branches at one wave vector, each weighted by a Lorentzian of their difference in frequency with the sum of their widths. It is negligible in simple crystals, but its share grows with temperature, and it can dominate in large or soft cells. Both need the modes' widths, and so the cubic part of the energy.

### Polymorph S7

The structure (42 atoms in the primitive cell) is at rest in the potential, and its harmonic constants come from a supercell of 252 atoms.

#### How anharmonic it is

Six supercells were drawn at each temperature from the harmonic phonons' own distribution of displacements, with zero-point motion and without modes under 0.3 THz. The measure is the rms of the force that the harmonic constants miss, over the rms of the whole force. Perturbation theory is taken here to be rough where that passes 0.4.

| T (K) | All atoms | F | S | Sb | W |
| --- | --- | --- | --- | --- | --- |
| 100 | 0.163 | 0.236 | 0.147 | 0.205 | 0.107 |
| 300 | 0.287 | 0.480 | 0.244 | 0.409 | 0.140 |
| 600 | 0.367 | 0.606 | 0.347 | 0.481 | 0.166 |

#### Third-order force constants

Each atom of the primitive cell was moved by ±0.03 Å along each axis, together with each atom within 6.08 Å of it, in a supercell of 168 atoms. That took 65,520 supercells. From the force F on a third atom, Φ = −[F(+,+) − F(+,−) − F(−,+) + F(−,−)]/(4h²), where h is the step. The constants were kept for the 39,558 ordered sets of three atoms, the first in the primitive cell, that all lie within that range of one another. They should not depend on the order of the three, and averaging over the orders changed them by 1.06%. They should also sum to zero over any one atom, since moving the whole crystal costs nothing. The cut-off breaks that rule slightly, and restoring it changed them by 1.00%.

#### Widths

A mode decays into two others, or merges with one, at a rate given by the golden rule, and its width is that rate over 2π. The sum runs over a mesh of 120 wave vectors, of which 61 are distinct, with tetrahedra for the conservation of energy. Natural isotopes add a width that doesn't depend on temperature. Widths here are full widths in THz, and a lifetime is τ = 1/(2π × width). These are the optical modes at Γ. The rule fails for a mode that is wider than its frequency, and overstates the isotopes' width in a flat branch. No separate long-range electric term is added to the phonons, so the splitting of longitudinal from transverse optical modes is missing at Γ and rough near it.

| Mode | THz | Width at 100 K | 300 K | 600 K | From isotopes | Lifetime at 300 K (ps) |
| --- | --- | --- | --- | --- | --- | --- |
| 4 | 0.31 | 0.0054 | 0.0167 | 0.0336 | 0.0000 | 9.52 |
| 5 | 0.48 | 0.0221 | 0.0685 | 0.1374 | 0.0000 | 2.32 |
| 6 | 0.60 | 0.0195 | 0.0608 | 0.1221 | 0.0000 | 2.62 |
| 7 | 0.74 | 0.0247 | 0.0768 | 0.1542 | 0.0000 | 2.07 |
| 8 | 0.94 | 0.0419 | 0.1304 | 0.2621 | 0.0000 | 1.22 |
| 9 | 1.10 | 0.0613 | 0.1892 | 0.3797 | 0.0000 | 0.841 |
| 10 | 1.17 | 0.0407 | 0.1267 | 0.2544 | 0.0000 | 1.26 |
| 11 | 1.18 | 0.0293 | 0.0914 | 0.1836 | 0.0000 | 1.74 |
| 12 | 1.28 | 0.0524 | 0.1632 | 0.3277 | 0.0001 | 0.975 |
| 13 | 1.40 | 0.0541 | 0.1683 | 0.3379 | 0.0001 | 0.945 |
| 14 | 1.44 | 0.0754 | 0.2331 | 0.4679 | 0.0001 | 0.682 |
| 15 | 1.60 | 0.0753 | 0.2340 | 0.4699 | 0.0001 | 0.680 |
| 16 | 1.68 | 0.0716 | 0.2204 | 0.4422 | 0.0003 | 0.721 |
| 17 | 1.75 | 0.0678 | 0.2089 | 0.4191 | 0.0002 | 0.761 |
| 18 | 1.92 | 0.0695 | 0.2176 | 0.4372 | 0.0002 | 0.731 |
| 19 | 1.98 | 0.0867 | 0.2668 | 0.5353 | 0.0003 | 0.596 |
| 20 | 2.06 | 0.0905 | 0.2807 | 0.5635 | 0.0001 | 0.567 |
| 21 | 2.08 | 0.0773 | 0.2395 | 0.4807 | 0.0003 | 0.664 |
| 22 | 2.28 | 0.1083 | 0.3336 | 0.6692 | 0.0003 | 0.477 |
| 23 | 2.42 | 0.0850 | 0.2631 | 0.5281 | 0.0002 | 0.604 |
| 24 | 2.52 | 0.1042 | 0.3194 | 0.6404 | 0.0002 | 0.498 |
| 25 | 2.62 | 0.0752 | 0.2328 | 0.4675 | 0.0002 | 0.683 |
| 26 | 2.68 | 0.0858 | 0.2663 | 0.5348 | 0.0003 | 0.597 |
| 27 | 2.85 | 0.0053 | 0.0185 | 0.0382 | 0.0001 | 8.57 |
| 28 | 2.90 | 0.0082 | 0.0263 | 0.0535 | 0.0001 | 6.03 |
| 29 | 2.94 | 0.0971 | 0.2985 | 0.5990 | 0.0003 | 0.533 |
| 30 | 3.09 | 0.1195 | 0.3624 | 0.7259 | 0.0001 | 0.439 |
| 31 | 3.16 | 0.0748 | 0.2290 | 0.4594 | 0.0002 | 0.694 |
| 32 | 3.27 | 0.0690 | 0.2122 | 0.4261 | 0.0021 | 0.743 |
| 33 | 3.31 | 0.0685 | 0.2069 | 0.4147 | 0.0009 | 0.766 |
| 34 | 3.55 | 0.0589 | 0.1792 | 0.3593 | 0.0008 | 0.884 |
| 35 | 3.62 | 0.0071 | 0.0213 | 0.0427 | 0.0003 | 7.37 |
| 36 | 3.63 | 0.0087 | 0.0261 | 0.0522 | 0.0004 | 6.03 |
| 37 | 3.66 | 0.0632 | 0.1897 | 0.3797 | 0.0006 | 0.836 |
| 38 | 3.78 | 0.0717 | 0.2184 | 0.4383 | 0.0006 | 0.727 |
| 39 | 3.86 | 0.0837 | 0.2634 | 0.5311 | 0.0014 | 0.601 |
| 40 | 3.89 | 0.0714 | 0.2176 | 0.4366 | 0.0003 | 0.730 |
| 41 | 4.02 | 0.0031 | 0.0097 | 0.0197 | 0.0005 | 15.5 |
| 42 | 4.10 | 0.0880 | 0.2668 | 0.5351 | 0.0010 | 0.594 |
| 43 | 4.13 | 0.1025 | 0.3079 | 0.6169 | 0.0007 | 0.516 |
| 44 | 4.37 | 0.0055 | 0.0167 | 0.0336 | 0.0013 | 8.80 |
| 45 | 4.39 | 0.0479 | 0.1445 | 0.2895 | 0.0020 | 1.09 |
| 46 | 4.39 | 0.0102 | 0.0308 | 0.0618 | 0.0012 | 4.97 |
| 47 | 4.40 | 0.0310 | 0.0922 | 0.1846 | 0.0020 | 1.69 |
| 48 | 4.43 | 0.0815 | 0.2425 | 0.4854 | 0.0025 | 0.650 |
| 49 | 4.58 | 0.0014 | 0.0051 | 0.0105 | 0.0004 | 28.8 |
| 50 | 4.63 | 0.0018 | 0.0066 | 0.0135 | 0.0002 | 23.4 |
| 51 | 4.66 | 0.0014 | 0.0040 | 0.0080 | 0.0003 | 37.0 |
| 52 | 4.68 | 0.0019 | 0.0054 | 0.0108 | 0.0002 | 28.3 |
| 53 | 4.74 | 0.1366 | 0.4046 | 0.8096 | 0.0009 | 0.392 |
| 54 | 5.37 | 0.0031 | 0.0123 | 0.0255 | 0.0012 | 11.8 |
| 55 | 5.60 | 0.0895 | 0.2747 | 0.5529 | 0.0021 | 0.575 |
| 56 | 5.72 | 0.0036 | 0.0133 | 0.0274 | 0.0001 | 11.9 |
| 57 | 5.73 | 0.0036 | 0.0129 | 0.0266 | 0.0000 | 12.3 |
| 58 | 6.31 | 0.0822 | 0.2370 | 0.4730 | 0.0003 | 0.671 |
| 59 | 6.38 | 0.0470 | 0.1322 | 0.2632 | 0.0201 | 1.04 |
| 60 | 6.41 | 0.0483 | 0.1353 | 0.2692 | 0.0001 | 1.18 |
| 61 | 6.59 | 0.0528 | 0.1520 | 0.3035 | 0.0160 | 0.948 |
| 62 | 6.90 | 0.0722 | 0.1969 | 0.3904 | 0.0026 | 0.798 |
| 63 | 7.00 | 0.0367 | 0.1038 | 0.2070 | 0.1064 | 0.757 |
| 64 | 7.67 | 0.1342 | 0.3661 | 0.7255 | 0.0001 | 0.435 |
| 65 | 7.75 | 0.0894 | 0.2574 | 0.5141 | 0.0000 | 0.618 |
| 66 | 8.09 | 0.0539 | 0.1447 | 0.2871 | 0.0002 | 1.10 |
| 67 | 8.59 | 0.1020 | 0.2627 | 0.5170 | 0.0004 | 0.605 |
| 68 | 8.98 | 0.0196 | 0.0598 | 0.1203 | 0.0784 | 1.15 |
| 69 | 9.01 | 0.0153 | 0.0463 | 0.0934 | 0.0013 | 3.34 |
| 70 | 9.06 | 0.0093 | 0.0332 | 0.0684 | 0.0007 | 4.69 |
| 71 | 9.17 | 0.0292 | 0.0821 | 0.1638 | 0.0427 | 1.28 |
| 72 | 9.26 | 0.0290 | 0.0875 | 0.1758 | 0.0260 | 1.40 |
| 73 | 9.40 | 0.0230 | 0.0643 | 0.1281 | 0.0007 | 2.45 |
| 74 | 9.60 | 0.0383 | 0.1068 | 0.2122 | 0.0046 | 1.43 |
| 75 | 9.67 | 0.0194 | 0.0539 | 0.1074 | 0.0035 | 2.77 |
| 76 | 9.67 | 0.0098 | 0.0321 | 0.0651 | 0.0154 | 3.35 |
| 77 | 9.69 | 0.0393 | 0.1022 | 0.2016 | 0.0169 | 1.34 |
| 78 | 9.75 | 0.0381 | 0.1080 | 0.2153 | 0.0114 | 1.33 |
| 79 | 9.81 | 0.0440 | 0.1198 | 0.2374 | 0.0161 | 1.17 |
| 80 | 9.86 | 0.0089 | 0.0310 | 0.0633 | 0.0103 | 3.85 |
| 81 | 10.33 | 0.0223 | 0.0608 | 0.1203 | 0.1459 | 0.770 |
| 82 | 10.37 | 0.0033 | 0.0104 | 0.0209 | 0.0109 | 7.48 |
| 83 | 10.41 | 0.0049 | 0.0154 | 0.0310 | 0.0434 | 2.71 |
| 84 | 10.54 | 0.0066 | 0.0215 | 0.0437 | 0.0095 | 5.12 |
| 85 | 10.58 | 0.0060 | 0.0199 | 0.0404 | 0.0242 | 3.61 |
| 86 | 10.59 | 0.0056 | 0.0186 | 0.0377 | 0.0181 | 4.34 |
| 87 | 10.65 | 0.0047 | 0.0144 | 0.0289 | 0.0430 | 2.77 |
| 88 | 10.68 | 0.0056 | 0.0173 | 0.0347 | 0.0848 | 1.56 |
| 89 | 10.70 | 0.0057 | 0.0174 | 0.0350 | 0.0613 | 2.02 |
| 90 | 10.72 | 0.0049 | 0.0150 | 0.0302 | 0.0387 | 2.96 |
| 91 | 10.74 | 0.0058 | 0.0176 | 0.0352 | 0.0391 | 2.81 |
| 92 | 10.82 | 0.0045 | 0.0142 | 0.0287 | 0.0224 | 4.35 |
| 93 | 10.86 | 0.0054 | 0.0170 | 0.0343 | 0.0235 | 3.94 |
| 94 | 10.87 | 0.0061 | 0.0187 | 0.0377 | 0.0273 | 3.46 |
| 95 | 10.89 | 0.0066 | 0.0196 | 0.0394 | 0.0364 | 2.84 |
| 96 | 10.89 | 0.0291 | 0.0751 | 0.1477 | 0.0066 | 1.95 |
| 97 | 10.92 | 0.0052 | 0.0165 | 0.0334 | 0.0162 | 4.86 |
| 98 | 10.95 | 0.0057 | 0.0181 | 0.0366 | 0.0496 | 2.35 |
| 99 | 10.98 | 0.0299 | 0.0782 | 0.1538 | 0.0977 | 0.905 |
| 100 | 11.05 | 0.0040 | 0.0123 | 0.0247 | 0.0095 | 7.31 |
| 101 | 11.06 | 0.0048 | 0.0146 | 0.0293 | 0.0097 | 6.55 |
| 102 | 11.16 | 0.0063 | 0.0172 | 0.0341 | 0.0123 | 5.39 |
| 103 | 11.18 | 0.0070 | 0.0190 | 0.0375 | 0.0101 | 5.48 |
| 104 | 11.24 | 0.0072 | 0.0202 | 0.0402 | 0.0202 | 3.93 |
| 105 | 11.45 | 0.0102 | 0.0286 | 0.0568 | 0.0054 | 4.68 |
| 106 | 11.88 | 0.0109 | 0.0281 | 0.0550 | 0.0034 | 5.07 |
| 107 | 11.88 | 0.0124 | 0.0318 | 0.0622 | 0.0035 | 4.51 |
| 108 | 12.02 | 0.0107 | 0.0276 | 0.0541 | 0.0057 | 4.78 |
| 109 | 12.05 | 0.0117 | 0.0307 | 0.0604 | 0.0093 | 3.98 |
| 110 | 12.39 | 0.0190 | 0.0464 | 0.0904 | 0.0373 | 1.90 |
| 111 | 12.46 | 0.0217 | 0.0513 | 0.0994 | 0.0567 | 1.47 |
| 112 | 12.48 | 0.0190 | 0.0458 | 0.0889 | 0.0217 | 2.36 |
| 113 | 12.69 | 0.0259 | 0.0610 | 0.1180 | 0.0138 | 2.13 |
| 114 | 13.45 | 0.0295 | 0.0659 | 0.1264 | 0.0000 | 2.42 |
| 115 | 13.48 | 0.0163 | 0.0394 | 0.0770 | the rule fails | none |
| 116 | 13.60 | 0.0258 | 0.0667 | 0.1313 | the rule fails | none |
| 117 | 14.23 | 0.0165 | 0.0401 | 0.0779 | the rule fails | none |
| 118 | 14.32 | 0.0157 | 0.0352 | 0.0677 | the rule fails | none |
| 119 | 14.72 | 0.0086 | 0.0202 | 0.0391 | the rule fails | none |
| 120 | 14.88 | 0.0286 | 0.0554 | 0.1039 | 0.4976 | 0.288 |
| 121 | 15.43 | 0.0470 | 0.1610 | 0.3287 | 0.0008 | 0.984 |
| 122 | 15.91 | 0.0567 | 0.1865 | 0.3791 | 0.0000 | 0.853 |
| 123 | 16.37 | 0.1034 | 0.2954 | 0.5873 | 0.0000 | 0.539 |
| 124 | 16.60 | 0.0566 | 0.1763 | 0.3556 | 0.0060 | 0.873 |
| 125 | 17.56 | 0.0769 | 0.2083 | 0.4106 | 0.0038 | 0.750 |
| 126 | 18.33 | 0.0972 | 0.2336 | 0.4503 | 0.0000 | 0.681 |

Over the whole mesh at 300 K, with the branches numbered by frequency and the means weighted by heat capacity:

| Branch | Mean THz | Heat capacity (kJ/(m³ K)) | Mean speed (km/s) | Mean width (THz) | Particle conductivity (mW/(m K)) |
| --- | --- | --- | --- | --- | --- |
| 1 | 0.54 | 14.7 | 1.005 | 0.1237 | 18.4 |
| 2 | 0.69 | 15.0 | 0.883 | 0.1010 | 14.6 |
| 3 | 0.82 | 15.0 | 0.717 | 0.1023 | 7.8 |
| 4 | 0.92 | 15.1 | 0.736 | 0.0967 | 8.9 |
| 5 | 1.02 | 15.1 | 0.695 | 0.1120 | 8.4 |
| 6 | 1.12 | 15.1 | 0.814 | 0.1186 | 13.9 |
| 7 | 1.21 | 15.1 | 0.676 | 0.1286 | 3.8 |
| 8 | 1.29 | 15.0 | 0.735 | 0.1387 | 8.6 |
| 9 | 1.38 | 15.0 | 0.722 | 0.1397 | 7.2 |
| 10 | 1.46 | 15.0 | 0.609 | 0.1493 | 3.3 |
| 11 | 1.52 | 15.0 | 0.671 | 0.1537 | 24.0 |
| 12 | 1.60 | 15.0 | 0.759 | 0.1483 | 14.6 |
| 13 | 1.67 | 15.0 | 0.566 | 0.1672 | 4.1 |
| 14 | 1.74 | 15.0 | 0.554 | 0.1811 | 3.6 |
| 15 | 1.84 | 15.0 | 0.696 | 0.1656 | 8.2 |
| 16 | 1.92 | 15.0 | 0.740 | 0.1833 | 13.1 |
| 17 | 1.98 | 15.0 | 0.800 | 0.2078 | 27.4 |
| 18 | 2.07 | 15.0 | 0.249 | 0.2524 | 0.3 |
| 19 | 2.16 | 15.0 | 0.282 | 0.2411 | 0.3 |
| 20 | 2.24 | 14.9 | 0.518 | 0.2269 | 12.2 |
| 21 | 2.32 | 14.9 | 0.950 | 0.1927 | 71.6 |
| 22 | 2.40 | 14.9 | 0.830 | 0.2199 | 35.0 |
| 23 | 2.49 | 14.9 | 0.986 | 0.2216 | 61.5 |
| 24 | 2.63 | 14.9 | 0.859 | 0.2134 | 26.5 |
| 25 | 2.73 | 14.9 | 1.139 | 0.2059 | 106.6 |
| 26 | 2.82 | 14.8 | 1.382 | 0.1989 | 76.6 |
| 27 | 2.93 | 14.8 | 0.913 | 0.2308 | 24.4 |
| 28 | 3.03 | 14.8 | 0.776 | 0.2176 | 31.6 |
| 29 | 3.11 | 14.8 | 0.992 | 0.1971 | 67.0 |
| 30 | 3.21 | 14.8 | 0.533 | 0.2464 | 9.9 |
| 31 | 3.28 | 14.8 | 0.674 | 0.2270 | 16.1 |
| 32 | 3.35 | 14.7 | 0.678 | 0.2146 | 76.5 |
| 33 | 3.43 | 14.7 | 0.716 | 0.2009 | 14.4 |
| 34 | 3.53 | 14.7 | 0.681 | 0.1777 | 10.8 |
| 35 | 3.60 | 14.7 | 1.148 | 0.1255 | 62.9 |
| 36 | 3.68 | 14.7 | 1.099 | 0.1463 | 83.3 |
| 37 | 3.76 | 14.7 | 0.481 | 0.2021 | 12.0 |
| 38 | 3.84 | 14.6 | 0.864 | 0.1394 | 46.7 |
| 39 | 3.91 | 14.6 | 0.862 | 0.1287 | 56.4 |
| 40 | 3.97 | 14.6 | 0.921 | 0.1095 | 53.5 |
| 41 | 4.04 | 14.6 | 0.907 | 0.0917 | 48.6 |
| 42 | 4.10 | 14.6 | 0.445 | 0.1735 | 7.0 |
| 43 | 4.16 | 14.6 | 0.556 | 0.1528 | 15.7 |
| 44 | 4.23 | 14.5 | 0.757 | 0.0897 | 45.9 |
| 45 | 4.30 | 14.5 | 0.932 | 0.0798 | 85.7 |
| 46 | 4.35 | 14.5 | 0.354 | 0.1171 | 6.9 |
| 47 | 4.39 | 14.5 | 0.727 | 0.0627 | 39.1 |
| 48 | 4.42 | 14.5 | 0.510 | 0.0631 | 13.9 |
| 49 | 4.46 | 14.5 | 0.359 | 0.0943 | 6.6 |
| 50 | 4.50 | 14.5 | 0.284 | 0.0997 | 4.3 |
| 51 | 4.60 | 14.4 | 0.483 | 0.1789 | 74.6 |
| 52 | 4.77 | 14.4 | 0.601 | 0.3022 | 74.9 |
| 53 | 5.00 | 14.3 | 1.146 | 0.0173 | 162.6 |
| 54 | 5.16 | 14.3 | 0.716 | 0.0282 | 78.1 |
| 55 | 5.38 | 14.2 | 0.699 | 0.0277 | 58.7 |
| 56 | 5.43 | 14.2 | 0.592 | 0.0143 | 32.2 |
| 57 | 5.69 | 14.1 | 0.140 | 0.2545 | 0.7 |
| 58 | 6.31 | 13.9 | 0.063 | 0.1924 | 0.0 |
| 59 | 6.36 | 13.9 | 0.087 | 0.1781 | 0.0 |
| 60 | 6.46 | 13.8 | 0.086 | 0.1498 | 0.0 |
| 61 | 6.57 | 13.8 | 0.083 | 0.1674 | 0.0 |
| 62 | 6.84 | 13.7 | 0.141 | 0.2139 | 0.1 |
| 63 | 7.01 | 13.6 | 0.063 | 0.1852 | 0.0 |
| 64 | 7.49 | 13.4 | 0.451 | 0.3019 | 0.6 |
| 65 | 8.09 | 13.2 | 0.280 | 0.2409 | 0.5 |
| 66 | 8.41 | 13.0 | 0.653 | 0.2698 | 4.3 |
| 67 | 8.80 | 12.8 | 0.439 | 0.1723 | 2.5 |
| 68 | 9.01 | 12.7 | 0.116 | 0.1724 | 0.1 |
| 69 | 9.16 | 12.7 | 0.316 | 0.1011 | 2.3 |
| 70 | 9.24 | 12.6 | 0.330 | 0.1004 | 2.8 |
| 71 | 9.33 | 12.6 | 0.431 | 0.1062 | 4.6 |
| 72 | 9.40 | 12.6 | 0.437 | 0.1120 | 3.2 |
| 73 | 9.51 | 12.5 | 0.675 | 0.1075 | 8.8 |
| 74 | 9.56 | 12.5 | 0.596 | 0.0851 | 6.9 |
| 75 | 9.66 | 12.4 | 0.447 | 0.0933 | 3.5 |
| 76 | 9.74 | 12.4 | 0.566 | 0.1095 | 9.6 |
| 77 | 9.82 | 12.3 | 0.510 | 0.0934 | 4.4 |
| 78 | 9.88 | 12.3 | 0.907 | 0.0548 | 20.6 |
| 79 | 9.97 | 12.3 | 0.764 | 0.0655 | 11.2 |
| 80 | 10.07 | 12.2 | 0.927 | 0.0751 | 16.2 |
| 81 | 10.22 | 12.1 | 0.759 | 0.0746 | 18.4 |
| 82 | 10.29 | 12.1 | 0.424 | 0.1120 | 5.8 |
| 83 | 10.36 | 12.1 | 0.764 | 0.0661 | 11.8 |
| 84 | 10.46 | 12.0 | 0.566 | 0.0623 | 13.3 |
| 85 | 10.57 | 12.0 | 0.412 | 0.0348 | 5.4 |
| 86 | 10.60 | 11.9 | 0.205 | 0.0393 | 1.0 |
| 87 | 10.64 | 11.9 | 0.283 | 0.0473 | 1.8 |
| 88 | 10.66 | 11.9 | 0.216 | 0.0549 | 1.1 |
| 89 | 10.69 | 11.9 | 0.163 | 0.0597 | 0.5 |
| 90 | 10.72 | 11.9 | 0.157 | 0.0508 | 0.7 |
| 91 | 10.75 | 11.9 | 0.189 | 0.0634 | 0.8 |
| 92 | 10.78 | 11.9 | 0.223 | 0.0509 | 1.5 |
| 93 | 10.81 | 11.8 | 0.230 | 0.0417 | 1.2 |
| 94 | 10.85 | 11.8 | 0.203 | 0.0505 | 0.8 |
| 95 | 10.88 | 11.8 | 0.143 | 0.0582 | 0.5 |
| 96 | 10.91 | 11.8 | 0.172 | 0.0660 | 0.5 |
| 97 | 10.95 | 11.8 | 0.216 | 0.0827 | 0.8 |
| 98 | 10.98 | 11.8 | 0.230 | 0.1081 | 0.9 |
| 99 | 11.02 | 11.7 | 0.235 | 0.1351 | 0.8 |
| 100 | 11.07 | 11.7 | 0.329 | 0.0806 | 2.4 |
| 101 | 11.15 | 11.7 | 0.319 | 0.0383 | 2.1 |
| 102 | 11.21 | 11.6 | 0.369 | 0.0452 | 3.2 |
| 103 | 11.27 | 11.6 | 0.400 | 0.0364 | 4.6 |
| 104 | 11.34 | 11.6 | 0.376 | 0.0351 | 3.1 |
| 105 | 11.43 | 11.5 | 0.535 | 0.0355 | 8.8 |
| 106 | 11.55 | 11.5 | 1.097 | 0.0344 | 28.8 |
| 107 | 12.03 | 11.2 | 1.082 | 0.0476 | 24.9 |
| 108 | 12.17 | 11.1 | 0.435 | 0.0571 | 3.1 |
| 109 | 12.27 | 11.1 | 0.524 | 0.0727 | 5.0 |
| 110 | 12.38 | 11.0 | 0.196 | 0.0874 | 0.4 |
| 111 | 12.46 | 11.0 | 0.344 | 0.0851 | 2.8 |
| 112 | 12.52 | 10.9 | 0.165 | 0.0857 | 0.3 |
| 113 | 12.63 | 10.9 | 0.412 | 0.0802 | 5.5 |
| 114 | 12.93 | 10.7 | 1.096 | 0.0626 | 19.1 |
| 115 | 13.49 | 10.4 | 0.002 | the rule fails | 0.0 |
| 116 | 13.61 | 10.3 | 0.020 | the rule fails | 0.0 |
| 117 | 14.23 | 10.0 | 0.043 | the rule fails | 0.0 |
| 118 | 14.31 | 9.9 | 0.025 | the rule fails | 0.0 |
| 119 | 14.70 | 9.7 | 0.032 | the rule fails | 0.0 |
| 120 | 14.86 | 9.6 | 0.067 | 0.3899 | 0.0 |
| 121 | 15.63 | 9.2 | 0.375 | 0.2417 | 0.5 |
| 122 | 16.00 | 9.0 | 0.199 | 0.1413 | 0.2 |
| 123 | 16.30 | 8.8 | 0.140 | 0.2858 | 0.0 |
| 124 | 16.60 | 8.7 | 0.067 | 0.1919 | 0.0 |
| 125 | 17.65 | 8.1 | 0.238 | 0.1845 | 0.2 |
| 126 | 18.07 | 7.9 | 0.511 | 0.1837 | 0.8 |

The heat capacity comes to 1.64 MJ/(m³ K), and the last column to 2.19 W/(m K). The mean mode moves at 0.54 km/s. Weighted by the particle conductivity, the median speed is 1.95 km/s, the median lifetime 9.8 ps and the median mean free path 21 nm.

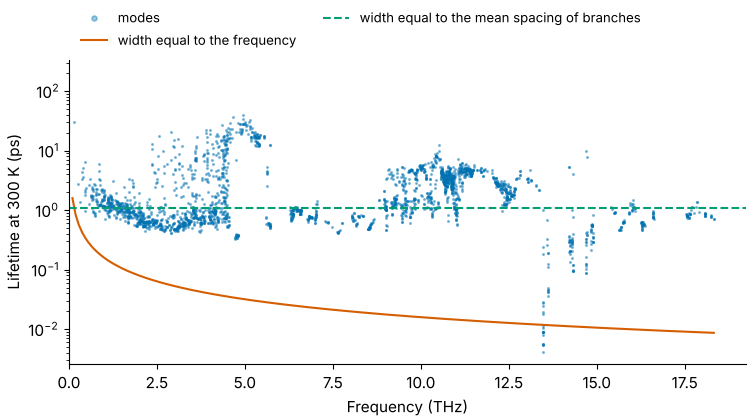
The lifetimes at 300 K of 2,500 modes of S7, picked at random from the mesh's distinct wave vectors. Modes below the dashed line overlap their neighbours, as do some above it where branches crowd. Below the solid line a mode would hardly oscillate, and 13 of those drawn lie there. The short lifetimes in flat branches from 13.5 THz up are probably artefacts of the rule for isotopes, which fails there.

#### The conductivity

Conductivities are in W/(m K). x, y and z are the Cartesian axes in which the conventional cell's unit vectors are a = (1.000, 0.000, 0.002), b = (0.010, 1.000, 0.003), c = (0.122, 0.064, 0.990).

| T (K) | xx | yy | zz | yz | xz | xy | Mean as particles | Mean between branches | Mean in total | Width ÷ frequency, capped at 100%, mean by heat capacity |
| --- | --- | --- | --- | --- | --- | --- | --- | --- | --- | --- |
| 50 | 8.074 | 6.685 | 0.180 | 0.014 | 0.003 | −0.326 | 4.819 | 0.161 | 4.980 | 1.3% |
| 100 | 7.599 | 6.850 | 0.113 | 0.020 | 0.012 | −0.366 | 4.540 | 0.314 | 4.854 | 2.0% |
| 150 | 6.237 | 5.797 | 0.101 | 0.021 | 0.012 | −0.338 | 3.664 | 0.381 | 4.045 | 2.5% |
| 200 | 5.229 | 4.930 | 0.099 | 0.021 | 0.012 | −0.301 | 3.010 | 0.410 | 3.419 | 2.9% |
| 300 | 3.950 | 3.774 | 0.103 | 0.020 | 0.012 | −0.242 | 2.188 | 0.421 | 2.609 | 3.9% |
| 400 | 3.189 | 3.070 | 0.109 | 0.020 | 0.012 | −0.203 | 1.708 | 0.414 | 2.123 | 5.0% |
| 500 | 2.687 | 2.604 | 0.115 | 0.019 | 0.012 | −0.177 | 1.399 | 0.404 | 1.802 | 6.1% |
| 600 | 2.333 | 2.275 | 0.122 | 0.019 | 0.012 | −0.157 | 1.183 | 0.394 | 1.577 | 7.3% |
| 750 | 1.963 | 1.931 | 0.131 | 0.018 | 0.012 | −0.137 | 0.960 | 0.382 | 1.341 | 9.0% |
| 900 | 1.707 | 1.693 | 0.140 | 0.017 | 0.012 | −0.122 | 0.807 | 0.372 | 1.180 | 10.7% |

At 300 K the principal values are 0.103, 3.60 and 4.12, and the terms between branches give 16% of the mean. From 300 to 600 K the mean goes as T to the power −0.73, where particles with a classical heat capacity would give −1. The value at 50 K hangs on few modes, and is the least sure.

With the heat capacity C, the mean conductivity gives the diffusivity κ/C, which sets how fast a change of temperature spreads, and the effusivity √(κC), which sets how much heat a surface takes up.

| T (K) | κ (W/(m K)) | C (MJ/(m³ K)) | Diffusivity (mm²/s) | Effusivity (W √s/(m² K)) |
| --- | --- | --- | --- | --- |
| 100 | 4.85 | 0.890 | 5.46 | 2080 |
| 300 | 2.61 | 1.64 | 1.59 | 2070 |
| 600 | 1.58 | 1.83 | 0.862 | 1700 |

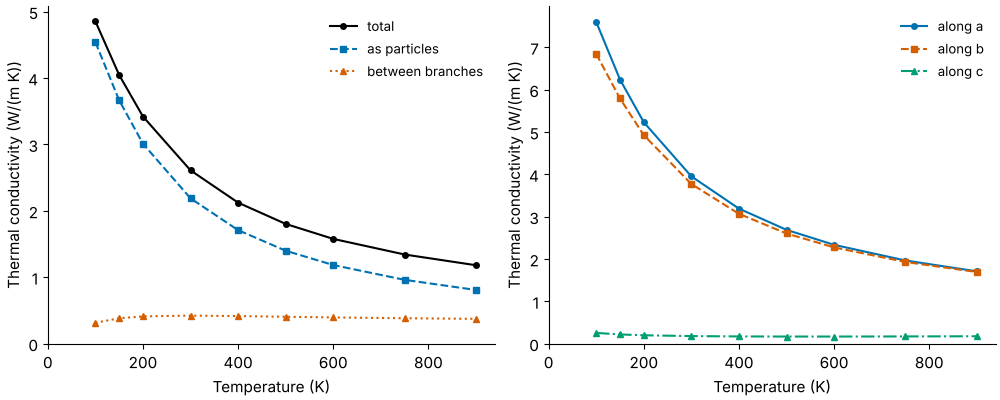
The lattice's thermal conductivity of S7, from the first run (on a mesh, with Lorentzian lines), as the mean over directions with its two parts (left), and in total along the conventional cell's axes (right).

#### Which phonons carry it

| Frequency (THz) | Particle conductivity at 300 K (mW/(m K)) |
| --- | --- |
| 0.00 to 0.92 | 64.4 |
| 0.92 to 1.83 | 108.2 |
| 1.83 to 2.75 | 275.8 |
| 2.75 to 3.67 | 522.2 |
| 3.67 to 4.58 | 487.0 |
| 4.58 to 5.50 | 425.5 |
| 5.50 to 6.42 | 18.8 |
| 6.42 to 7.33 | 0.3 |
| 7.33 to 8.25 | 2.0 |
| 8.25 to 9.17 | 8.4 |
| 9.17 to 10.08 | 80.2 |
| 10.08 to 11.00 | 78.1 |
| 11.00 to 11.92 | 68.2 |
| 11.92 to 12.83 | 36.9 |
| 12.83 to 13.75 | 10.0 |
| 13.75 to 14.67 | 0.0 |
| 14.67 to 15.58 | 0.3 |
| 15.58 to 16.50 | 0.4 |
| 16.50 to 17.42 | 0.0 |
| 17.42 to 18.33 | 1.0 |

| Mean free path up to (nm) | Share of the particle conductivity |
| --- | --- |
| 0.48 | 0.7% |
| 0.96 | 1.8% |
| 1.9 | 4.4% |
| 3.9 | 9.6% |
| 7.7 | 21.7% |
| 15 | 38.9% |
| 31 | 65.0% |
| 62 | 96.8% |

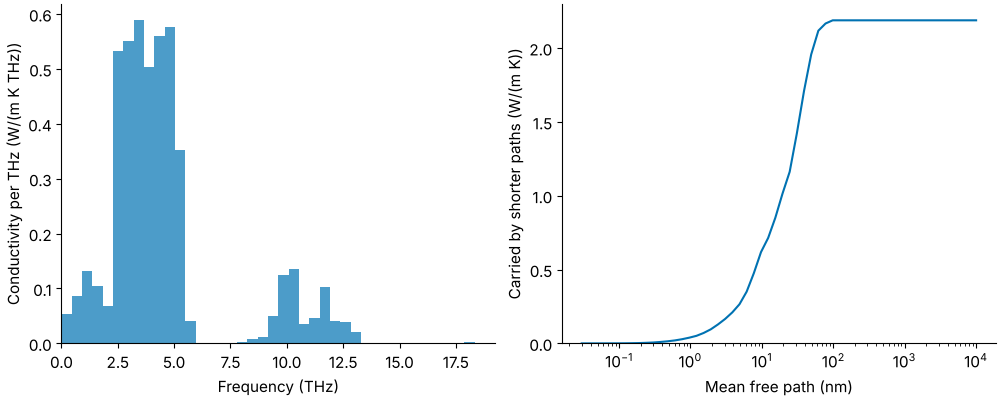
Which phonons of S7 carry the particle part of the conductivity at 300 K, by frequency (left) and accumulated over mean free path (right). Half of it comes from under 3.9 THz, and half from paths shorter than 21 nm.

Walls a distance L apart add a rate of about v/L to each mode. This is the mean conductivity with them, taking the terms between branches as unchanged, beside that of an isotopically pure crystal.

| T (K) | Large crystal | L = 10 nm | L = 30 nm | L = 100 nm | L = 1,000 nm | No isotopes |
| --- | --- | --- | --- | --- | --- | --- |
| 100 | 4.85 | 1.19 | 1.99 | 3.12 | 4.54 | 5.52 |
| 300 | 2.61 | 1.26 | 1.75 | 2.21 | 2.56 | 2.81 |
| 600 | 1.58 | 1.02 | 1.27 | 1.45 | 1.56 | 1.64 |

#### Convergence

At 300 K, as means over directions in W/(m K):

| Run | Wave vectors | Range of the constants (Å) | As particles | Between branches | Total |
| --- | --- | --- | --- | --- | --- |
| Main | 120 | 6.08 | 2.188 | 0.421 | 2.609 |
| Coarser mesh | 48 | 6.08 | 1.910 | 0.627 | 2.537 |
| Coarser mesh and shorter range | 48 | 4.98 | 2.336 | 0.642 | 2.977 |

The runs' differences give an error bar on the mean at 300 K. Where the finer mesh gives more, what a mesh misses is taken to go as its spacing.

| Source | Arithmetic | Change (W/(m K)) |
| --- | --- | --- |
| Mesh, carried on to an endless one | (2.609 − 2.537)/(∛(120/48) − 1) | 0.202 |
| Range of the constants | 2.977 − 2.537 | 0.440 |

The root of the sum of their squares is 0.484 W/(m K).

A finite mesh misses the longest sound waves, and relaxation times treat collisions that keep the crystal momentum as if they resisted the flow. Both tend to make the value too low, and leaving out four-phonon scattering and defects makes it too high.

### The polymorph's values

At 300 K the mean is 2.6 ± 0.5 W/(m K). That bar is the mean's alone, and covers the mesh and the range of the third-order constants, but those constants weren't tested against DFT for S7. It doesn't cover the harmonic supercell's size, four-phonon scattering, the shift of frequencies with temperature or defects, which may matter more.

At 300 K S7 conducts 3.95, 3.77 and 0.177 W/(m K) along its conventional axes a, b and c. Half of its particle part comes from mean free paths under 21 nm, and grains of 30 nm would bring the mean down to 1.75 W/(m K).

The formula for the coherence counts beating within one layer, chain or molecular unit as flow, even where no force joins that unit to the next. So it can overstate the conductivity across weak bonds, and with it the mean, which the bar doesn't cover. In S7 a shorter range for the third-order constants changes the value by 17%, so it isn't converged in that range. For F in S7 48% of the rms force isn't harmonic at 300 K, so that element's motion is rough from there. No separate long-range electric term is added to the phonons, so the splitting of longitudinal from transverse optical modes is missing at Γ and rough near it. The values are for a perfect crystal, and assume that the phase survives at each temperature.



Further known sources of error: the mesh of k-points or wave vectors.

## Inelastic neutron scattering of polymorph S7

The phonons here are calculated in the learned interatomic potential that was used for the structure search.

A neutron that creates a phonon loses that phonon's energy, so the scattering at each momentum transfer Q maps the spectrum. For one mode of angular frequency ω and eigenvector e, the strength is |Σ b·exp(−Q·U·Q/2)·(Q·e)/√m|²·(n + 1)·ħ/(2ω). Σ runs over the primitive cell's N atoms, b is the natural element's coherent scattering length in pymatgen's table, U the atom's mean square displacement, m its mass and n the mode's occupation. The dynamical matrix is taken at Q with the atoms' positions in its phases, so e already holds the phase factor through which the atoms interfere. S(Q, E) is the sum of the strengths in an energy bin, averaged over the directions of Q, and divided by N and by the bin's width. Modes under 0.1 THz are left out.

### Polymorph S7

The phonons are the learned potential's, from a supercell of 252 atoms. In each of 40 shells of Q, 0.25 1/Å thick, 100 vectors were drawn at random. The table gives S(Q, E) in thousandths of fm² per meV and atom, averaged over ranges of Q in 1/Å. Empty rows are skipped. Below the optical modes the scattering comes from few of the vectors, and is the least sure. Warming fills the low modes, but its thermal factor also weakens every one-phonon line, so the warm spectrum can lie under the cold one at high energies.

| Energy (meV) | 20 K, Q 0 to 2 | 20 K, Q 2 to 4 | 20 K, Q 4 to 6 | 20 K, Q 6 to 8 | 20 K, Q 8 to 10 | 300 K, Q 2 to 10 |
| --- | --- | --- | --- | --- | --- | --- |
| 0.0 to 2.0 | 2.2 | 18.7 | 59.0 | 115.2 | 130.9 | 263.2 |
| 2.0 to 3.9 | 3.9 | 42.1 | 95.4 | 174.6 | 226.3 | 238.6 |
| 3.9 to 5.9 | 3.5 | 35.6 | 84.7 | 152.7 | 199.5 | 155.1 |
| 5.9 to 7.9 | 2.8 | 28.4 | 63.8 | 112.6 | 146.6 | 91.8 |
| 7.9 to 9.9 | 3.3 | 29.5 | 67.9 | 118.2 | 153.7 | 68.9 |
| 9.9 to 11.8 | 1.6 | 15.6 | 35.6 | 64.0 | 80.8 | 35.1 |
| 11.8 to 13.8 | 1.3 | 14.7 | 35.5 | 59.3 | 81.0 | 32.6 |
| 13.8 to 15.8 | 1.3 | 14.3 | 33.4 | 56.2 | 75.5 | 30.1 |
| 15.8 to 17.7 | 1.0 | 10.9 | 26.6 | 47.1 | 63.0 | 28.3 |
| 17.7 to 19.7 | 1.0 | 10.2 | 25.0 | 39.5 | 57.0 | 24.2 |
| 19.7 to 21.7 | 0.4 | 3.2 | 7.3 | 12.4 | 17.0 | 7.4 |
| 21.7 to 23.6 | 0.2 | 2.4 | 5.0 | 7.7 | 14.0 | 7.5 |
| 23.6 to 25.6 | 0.0 | 0.3 | 0.6 | 1.1 | 1.4 | 0.4 |
| 25.6 to 27.6 | 1.6 | 10.2 | 23.4 | 38.2 | 50.4 | 8.2 |
| 27.6 to 29.6 | 1.0 | 5.1 | 11.2 | 18.0 | 23.6 | 4.0 |
| 29.6 to 31.5 | 0.5 | 2.2 | 6.1 | 9.9 | 11.5 | 1.9 |
| 31.5 to 33.5 | 0.5 | 2.1 | 5.2 | 8.7 | 11.8 | 1.7 |
| 33.5 to 35.5 | 0.9 | 3.8 | 9.2 | 15.2 | 19.7 | 3.0 |
| 35.5 to 37.4 | 0.5 | 1.7 | 4.9 | 8.4 | 12.3 | 2.1 |
| 37.4 to 39.4 | 0.3 | 2.4 | 6.3 | 11.6 | 16.1 | 5.4 |
| 39.4 to 41.4 | 0.4 | 2.7 | 7.4 | 14.5 | 20.6 | 7.8 |
| 41.4 to 43.3 | 0.4 | 1.9 | 5.9 | 10.3 | 15.0 | 5.8 |
| 43.3 to 45.3 | 0.9 | 5.0 | 14.5 | 27.0 | 42.9 | 19.8 |
| 45.3 to 47.3 | 0.8 | 3.4 | 8.1 | 14.9 | 23.2 | 9.8 |
| 47.3 to 49.3 | 0.1 | 0.4 | 1.4 | 2.5 | 3.7 | 1.7 |
| 49.3 to 51.2 | 0.3 | 1.1 | 3.3 | 6.1 | 10.1 | 4.0 |
| 51.2 to 53.2 | 0.3 | 1.3 | 3.3 | 7.2 | 10.1 | 4.3 |
| 53.2 to 55.2 | 0.0 | 0.1 | 0.4 | 1.1 | 1.5 | 0.6 |
| 55.2 to 57.1 | 0.2 | 0.6 | 1.9 | 3.0 | 4.3 | 0.8 |
| 57.1 to 59.1 | 0.1 | 0.3 | 0.9 | 1.2 | 1.8 | 0.3 |
| 59.1 to 61.1 | 0.1 | 0.6 | 1.8 | 2.4 | 3.9 | 0.6 |
| 61.1 to 63.1 | 0.1 | 0.3 | 0.9 | 1.2 | 1.9 | 0.3 |
| 63.1 to 65.0 | 0.1 | 1.0 | 2.7 | 4.5 | 6.8 | 0.8 |
| 65.0 to 67.0 | 0.3 | 2.4 | 5.8 | 9.3 | 12.1 | 1.7 |
| 67.0 to 69.0 | 0.5 | 3.1 | 8.0 | 12.5 | 18.1 | 2.3 |
| 70.9 to 72.9 | 0.1 | 0.7 | 1.6 | 2.5 | 4.5 | 0.4 |
| 72.9 to 74.9 | 0.4 | 1.6 | 4.1 | 6.4 | 8.1 | 1.0 |
| 74.9 to 76.8 | 0.2 | 0.6 | 1.6 | 2.4 | 4.1 | 0.4 |

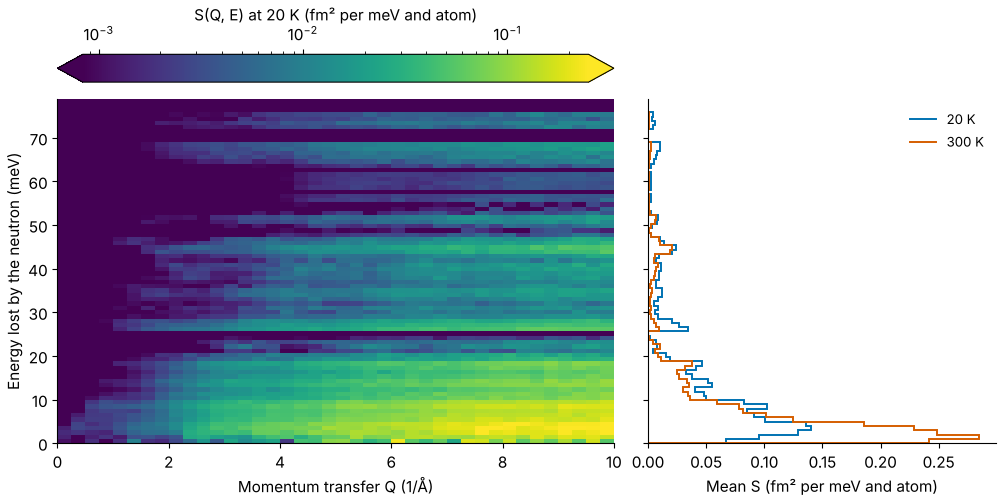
The coherent one-phonon scattering by a powder of S7 at 20 K (left, on a logarithmic scale), and its mean over Q from 2 to 10 1/Å at two temperatures (right). The speckle comes from sampling 100 vectors in each shell of Q.

These are the peaks of the mean spectrum at 20 K. A peak is a bin, 0.99 meV wide, that stands over three combined standard errors above the dip between it and any higher one. The search starts after the first bin that lies wholly above 0.1 THz, and at most the ten highest are listed.

| Energy (meV) | THz | S (fm² per meV and atom) | Standard error of S over ten batches of directions |
| --- | --- | --- | --- |
| 3.4 | 0.83 | 0.1398 | ±0.0031 |
| 8.4 | 2.02 | 0.1020 | ±0.0014 |
| 13.3 | 3.22 | 0.0547 | ±0.0008 |
| 18.2 | 4.41 | 0.0466 | ±0.0005 |
| 26.1 | 6.31 | 0.0344 | ±0.0006 |
| 35.0 | 8.46 | 0.0123 | ±0.0003 |
| 39.9 | 9.65 | 0.0115 | ±0.0003 |
| 44.8 | 10.84 | 0.0240 | ±0.0006 |
| 51.7 | 12.51 | 0.0087 | ±0.0003 |
| 68.5 | 16.56 | 0.0105 | ±0.0002 |

### Limits

As a test, six supercells were drawn from the harmonic phonons' own distribution of displacements, with zero-point motion. This is the rms force that the harmonic constants miss in them, as a share of the whole, at the first of 100, 300 and 600 K where it passes 40%. A large share need not shift an element's mean frequency much.

| T (K) | All atoms of S7 | F | S | Sb | W |
| --- | --- | --- | --- | --- | --- |
| 300 | 29% | 48% | 24% | 41% | 14% |

The bars cover the sampling alone. Incoherent scattering, absorption, scattering by several phonons and the modes' widths are left out, as is which Q and E an instrument can reach. For F in S7 48% of the rms force isn't harmonic at 300 K, so that element's motion is rough from there. No separate long-range electric term is added to the phonons, so the splitting of longitudinal from transverse optical modes is missing at Γ and rough near it.

## Local structure and the atoms' vibrations of polymorph S7

The phonons here are calculated in the learned interatomic potential that was used for the structure search.

Total scattering and X-ray absorption fine structure see distances between atoms, blurred by vibration. Neighbours tend to move together, so the blur is less than their separate motions would give. For two atoms joined by the unit vector d, the mean square relative displacement is σ² = d·U₁·d + d·U₂·d − 2⟨(d·u₁)(d·u₂)⟩, where U is an atom's own mean square displacement and the last term is summed over all the phonons with their phases.

### Polymorph S7

The phonons are the learned potential's, from a supercell of 252 atoms and a mesh of 14×8×4 wave vectors. Distances are those of its static structure, with no thermal expansion.

#### Near contacts

Each row is a set of contacts that symmetry makes equal, in the first shell of its two elements. Two elements are listed if their shortest distance is within 1.25 times the larger of their nearest-neighbour distances. A shell ends at the widest gap in their distances that begins within 1.35 times the shortest. σ² is in Å². The last column is the share of the two atoms' separate motion at 300 K that their moving together removes.

| Pair | Length (Å) | In the primitive cell | σ² at 20 K | σ² at 100 K | σ² at 200 K | σ² at 300 K | σ² at 450 K | σ² at 600 K | Correlation |
| --- | --- | --- | --- | --- | --- | --- | --- | --- | --- |
| Sb–F | 1.915 | 1 | 0.0018 | 0.0018 | 0.0019 | 0.0021 | 0.0026 | 0.0031 | 98% |
| Sb–F | 1.918 | 1 | 0.0018 | 0.0018 | 0.0019 | 0.0021 | 0.0026 | 0.0032 | 98% |
| Sb–F | 1.924 | 1 | 0.0019 | 0.0019 | 0.0020 | 0.0022 | 0.0027 | 0.0033 | 96% |
| Sb–F | 1.934 | 1 | 0.0019 | 0.0019 | 0.0021 | 0.0023 | 0.0029 | 0.0036 | 96% |
| Sb–F | 1.938 | 1 | 0.0019 | 0.0020 | 0.0021 | 0.0024 | 0.0030 | 0.0036 | 96% |
| Sb–F | 1.940 | 1 | 0.0019 | 0.0020 | 0.0021 | 0.0024 | 0.0030 | 0.0037 | 96% |
| S–S | 2.043 | 1 | 0.0022 | 0.0022 | 0.0023 | 0.0027 | 0.0034 | 0.0042 | 96% |
| S–S | 2.047 | 1 | 0.0023 | 0.0023 | 0.0024 | 0.0028 | 0.0036 | 0.0045 | 96% |
| S–S | 2.066 | 1 | 0.0022 | 0.0022 | 0.0024 | 0.0027 | 0.0035 | 0.0043 | 96% |
| S–S | 2.075 | 1 | 0.0023 | 0.0023 | 0.0025 | 0.0029 | 0.0037 | 0.0046 | 95% |
| S–S | 2.087 | 1 | 0.0022 | 0.0023 | 0.0025 | 0.0029 | 0.0037 | 0.0046 | 97% |
| S–S | 2.105 | 1 | 0.0024 | 0.0025 | 0.0027 | 0.0033 | 0.0043 | 0.0054 | 95% |
| Sb–S | 2.406 | 1 | 0.0019 | 0.0019 | 0.0023 | 0.0029 | 0.0039 | 0.0050 | 95% |
| Sb–S | 2.432 | 1 | 0.0020 | 0.0021 | 0.0025 | 0.0032 | 0.0043 | 0.0055 | 93% |
| Sb–S | 2.436 | 1 | 0.0020 | 0.0021 | 0.0026 | 0.0033 | 0.0045 | 0.0058 | 94% |
| Sb–S | 2.447 | 1 | 0.0020 | 0.0021 | 0.0026 | 0.0033 | 0.0046 | 0.0059 | 94% |
| Sb–S | 2.449 | 1 | 0.0021 | 0.0021 | 0.0026 | 0.0034 | 0.0046 | 0.0060 | 93% |
| Sb–S | 2.466 | 1 | 0.0021 | 0.0022 | 0.0027 | 0.0035 | 0.0049 | 0.0063 | 93% |
| Sb–S | 2.473 | 1 | 0.0022 | 0.0024 | 0.0031 | 0.0040 | 0.0056 | 0.0072 | 89% |
| Sb–S | 2.475 | 1 | 0.0022 | 0.0023 | 0.0029 | 0.0038 | 0.0053 | 0.0068 | 92% |
| Sb–S | 2.493 | 1 | 0.0022 | 0.0023 | 0.0029 | 0.0038 | 0.0052 | 0.0068 | 94% |
| Sb–S | 2.500 | 1 | 0.0022 | 0.0024 | 0.0031 | 0.0040 | 0.0056 | 0.0072 | 94% |
| Sb–S | 2.501 | 1 | 0.0022 | 0.0023 | 0.0030 | 0.0039 | 0.0054 | 0.0070 | 93% |
| Sb–S | 2.503 | 1 | 0.0022 | 0.0024 | 0.0031 | 0.0040 | 0.0056 | 0.0072 | 92% |
| W–S | 2.391 | 1 | 0.0017 | 0.0017 | 0.0020 | 0.0024 | 0.0033 | 0.0042 | 84% |
| W–S | 2.392 | 1 | 0.0017 | 0.0017 | 0.0020 | 0.0024 | 0.0033 | 0.0042 | 84% |
| W–S | 2.392 | 1 | 0.0017 | 0.0017 | 0.0020 | 0.0024 | 0.0033 | 0.0042 | 84% |
| W–S | 2.392 | 1 | 0.0017 | 0.0017 | 0.0020 | 0.0024 | 0.0033 | 0.0042 | 83% |
| W–S | 2.393 | 1 | 0.0017 | 0.0017 | 0.0020 | 0.0024 | 0.0033 | 0.0042 | 83% |
| W–S | 2.394 | 1 | 0.0017 | 0.0017 | 0.0020 | 0.0024 | 0.0033 | 0.0042 | 83% |
| W–S | 2.396 | 1 | 0.0017 | 0.0017 | 0.0020 | 0.0025 | 0.0033 | 0.0042 | 84% |
| W–S | 2.396 | 1 | 0.0017 | 0.0017 | 0.0020 | 0.0025 | 0.0033 | 0.0042 | 84% |
| W–S | 2.396 | 1 | 0.0017 | 0.0017 | 0.0020 | 0.0025 | 0.0033 | 0.0042 | 83% |
| W–S | 2.397 | 1 | 0.0017 | 0.0017 | 0.0020 | 0.0025 | 0.0033 | 0.0043 | 84% |
| W–S | 2.397 | 1 | 0.0017 | 0.0017 | 0.0020 | 0.0025 | 0.0033 | 0.0042 | 83% |
| W–S | 2.397 | 1 | 0.0017 | 0.0017 | 0.0020 | 0.0025 | 0.0033 | 0.0042 | 84% |
| W–S | 2.398 | 1 | 0.0017 | 0.0017 | 0.0020 | 0.0025 | 0.0033 | 0.0043 | 84% |
| W–S | 2.399 | 1 | 0.0017 | 0.0017 | 0.0020 | 0.0025 | 0.0033 | 0.0042 | 83% |
| W–S | 2.400 | 1 | 0.0017 | 0.0017 | 0.0020 | 0.0025 | 0.0033 | 0.0043 | 83% |
| W–S | 2.401 | 1 | 0.0017 | 0.0017 | 0.0020 | 0.0025 | 0.0034 | 0.0043 | 83% |
| W–S | 2.401 | 1 | 0.0017 | 0.0017 | 0.0020 | 0.0025 | 0.0034 | 0.0043 | 83% |
| W–S | 2.401 | 1 | 0.0017 | 0.0017 | 0.0020 | 0.0025 | 0.0034 | 0.0043 | 83% |
| W–S | 2.402 | 1 | 0.0017 | 0.0017 | 0.0020 | 0.0025 | 0.0034 | 0.0043 | 83% |
| W–S | 2.403 | 1 | 0.0017 | 0.0017 | 0.0020 | 0.0025 | 0.0034 | 0.0043 | 83% |
| W–S | 2.403 | 1 | 0.0017 | 0.0017 | 0.0020 | 0.0025 | 0.0034 | 0.0043 | 83% |
| W–S | 2.403 | 1 | 0.0017 | 0.0017 | 0.0020 | 0.0025 | 0.0034 | 0.0043 | 83% |
| W–S | 2.403 | 1 | 0.0017 | 0.0017 | 0.0020 | 0.0025 | 0.0034 | 0.0043 | 83% |
| W–S | 2.404 | 1 | 0.0017 | 0.0018 | 0.0020 | 0.0025 | 0.0034 | 0.0044 | 83% |
| W–S | 2.405 | 1 | 0.0017 | 0.0017 | 0.0020 | 0.0025 | 0.0034 | 0.0044 | 83% |
| W–S | 2.405 | 1 | 0.0017 | 0.0018 | 0.0020 | 0.0025 | 0.0034 | 0.0044 | 83% |
| W–S | 2.405 | 1 | 0.0017 | 0.0017 | 0.0020 | 0.0025 | 0.0034 | 0.0044 | 83% |
| W–S | 2.406 | 1 | 0.0017 | 0.0018 | 0.0020 | 0.0025 | 0.0034 | 0.0044 | 83% |
| W–S | 2.406 | 1 | 0.0017 | 0.0018 | 0.0020 | 0.0025 | 0.0034 | 0.0044 | 83% |
| W–S | 2.406 | 1 | 0.0017 | 0.0018 | 0.0021 | 0.0026 | 0.0034 | 0.0044 | 83% |
| W–S | 2.406 | 1 | 0.0017 | 0.0018 | 0.0020 | 0.0025 | 0.0034 | 0.0044 | 83% |
| W–S | 2.407 | 1 | 0.0017 | 0.0018 | 0.0021 | 0.0026 | 0.0034 | 0.0044 | 83% |
| W–S | 2.407 | 1 | 0.0017 | 0.0018 | 0.0020 | 0.0025 | 0.0034 | 0.0044 | 83% |
| W–S | 2.407 | 1 | 0.0017 | 0.0018 | 0.0021 | 0.0026 | 0.0035 | 0.0044 | 83% |
| W–S | 2.409 | 1 | 0.0017 | 0.0018 | 0.0021 | 0.0026 | 0.0035 | 0.0044 | 83% |
| W–S | 2.410 | 1 | 0.0017 | 0.0018 | 0.0021 | 0.0026 | 0.0035 | 0.0045 | 83% |

Where a shell is narrow, a measurement sees its thermal σ² and the static variance of its lengths added together. By kind, and split at any gap of over 0.2 Å, these are:

| Pair | Contacts in the primitive cell | Mean length (Å) | Static variance (Å²) | Thermal σ² at 20 K (Å²) | At 300 K | Range of lengths (Å) | Range of σ² at 300 K |
| --- | --- | --- | --- | --- | --- | --- | --- |
| Sb–F | 6 | 1.928 | 0.0001 | 0.0019 | 0.0022 | 1.915 to 1.940 | 0.0021 to 0.0024 |
| S–S | 6 | 2.071 | 0.0005 | 0.0023 | 0.0029 | 2.043 to 2.105 | 0.0027 to 0.0033 |
| Sb–S | 12 | 2.465 | 0.0009 | 0.0021 | 0.0036 | 2.406 to 2.503 | 0.0029 to 0.0040 |
| W–S | 36 | 2.401 | 0.0000 | 0.0017 | 0.0025 | 2.391 to 2.410 | 0.0024 to 0.0026 |

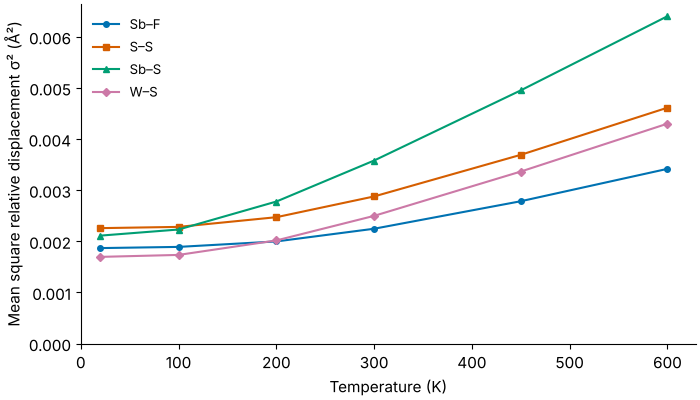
The mean σ² of each kind of near contact in S7. A stiff bond has a small value that rises slowly.

#### Pair distribution

Every pair within 13.5 Å adds a Gaussian of variance σ² at its distance. With ρᵢⱼ(r) the pairs of two elements per Å and per atom, each counted from both of its atoms, ρ the atoms per Å³ and w an element's weight, G(r) = Σ wᵢ·wⱼ·ρᵢⱼ(r)/(⟨w⟩²·r) − 4πr·ρ. Here ρ = 1/21.768. For X-rays w is taken as the atomic number, and for neutrons it is the natural element's scattering length in pymatgen's table. At 300 K, in 1/Å²:

| r (Å) | X-rays | neutrons |
| --- | --- | --- |
| 1.20 | −0.69 | −0.69 |
| 1.30 | −0.75 | −0.75 |
| 1.40 | −0.81 | −0.81 |
| 1.50 | −0.87 | −0.87 |
| 1.60 | −0.92 | −0.92 |
| 1.70 | −0.98 | −0.98 |
| 1.80 | −1.02 | −0.96 |
| 1.90 | −0.49 | 1.07 |
| 2.00 | −0.78 | −0.11 |
| 2.10 | −0.95 | −0.78 |
| 2.20 | −1.24 | −1.22 |
| 2.30 | −0.09 | −0.52 |
| 2.40 | 7.96 | 4.79 |
| 2.50 | 0.95 | 0.92 |
| 2.60 | −1.21 | −0.24 |
| 2.70 | −1.41 | −0.17 |
| 2.80 | −1.46 | −0.49 |
| 2.90 | −1.47 | −0.77 |
| 3.00 | −0.63 | −0.32 |
| 3.10 | 9.32 | 2.97 |
| 3.20 | 7.36 | 2.49 |
| 3.30 | −0.75 | −0.16 |
| 3.40 | −1.28 | −0.55 |
| 3.50 | −1.31 | −0.63 |
| 3.60 | −1.20 | −0.62 |
| 3.70 | −1.11 | −0.61 |
| 3.80 | −0.77 | −0.49 |
| 3.90 | 1.34 | 0.71 |
| 4.00 | 1.48 | 0.75 |
| 4.10 | −0.99 | −0.74 |
| 4.20 | −1.65 | −1.09 |
| 4.30 | −1.66 | −0.96 |
| 4.40 | −1.22 | −0.18 |
| 4.50 | −1.25 | −0.29 |
| 4.60 | −1.60 | −1.01 |
| 4.70 | −1.54 | −1.08 |
| 4.80 | −1.36 | −0.97 |
| 4.90 | −0.50 | −0.42 |
| 5.00 | 3.18 | 1.90 |
| 5.10 | 3.35 | 2.16 |
| 5.20 | −0.17 | 0.20 |
| 5.30 | −0.13 | 0.21 |
| 5.40 | 4.47 | 1.67 |
| 5.50 | 3.99 | 1.51 |
| 5.60 | −0.55 | 0.04 |
| 5.70 | −1.24 | −0.41 |
| 5.80 | −1.35 | −0.64 |
| 5.90 | −1.49 | −0.88 |
| 6.00 | −1.68 | −1.12 |
| 6.10 | −1.66 | −1.15 |
| 6.20 | 1.02 | −0.03 |
| 6.30 | 3.95 | 1.07 |
| 6.40 | 0.20 | −0.21 |
| 6.50 | −1.19 | −0.78 |
| 6.60 | −0.08 | −0.11 |
| 6.70 | 2.14 | 1.24 |
| 6.80 | 1.38 | 0.79 |
| 6.90 | −0.63 | −0.33 |
| 7.00 | −1.02 | −0.37 |
| 7.10 | −1.25 | −0.61 |
| 7.20 | −1.51 | −0.98 |
| 7.30 | −1.16 | −0.84 |
| 7.40 | −0.21 | −0.26 |
| 7.50 | −0.57 | −0.47 |
| 7.60 | −1.49 | −0.98 |
| 7.70 | −1.66 | −1.03 |
| 7.80 | −1.57 | −0.93 |
| 7.90 | −0.97 | −0.53 |
| 8.00 | 0.94 | 0.64 |

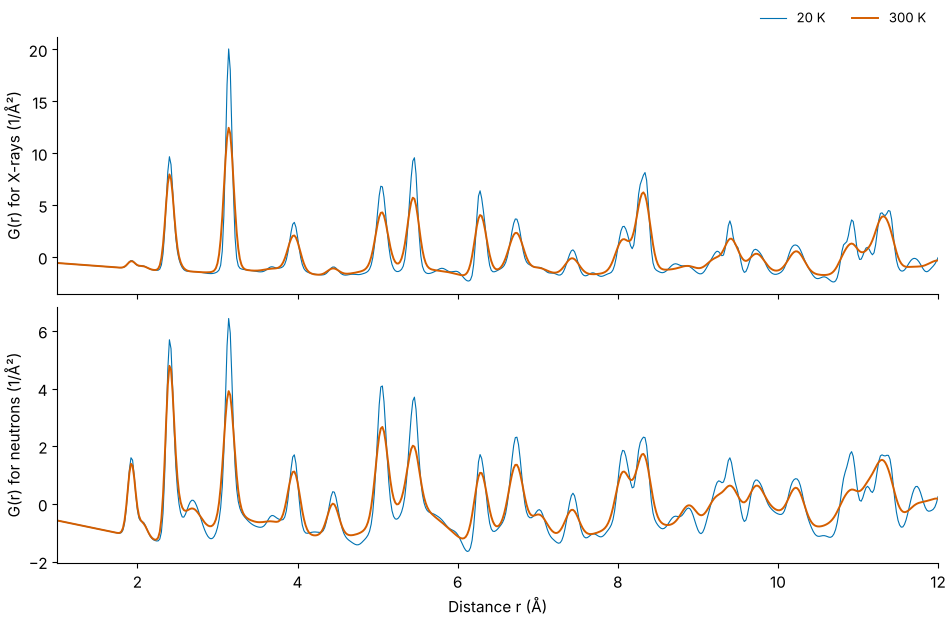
The reduced pair distribution function of S7 at 20 and 300 K, weighted for X-rays and for neutrons. The peaks' widths come from harmonic vibration alone, with no instrument's blur.

#### Kinetic energies and isotopes

An atom's kinetic energy K is half of its share of every mode's energy, and its mean force constant is its mass times its mean square angular frequency. K exceeds the classical 3kT/2 by an amount that, when hot, goes as the force constant over the mass, so among one element's sites the stiffest draws the heavy isotopes most. Modes too soft to count elsewhere are given their classical energy here. For a nominal isotope one unit heavier than the element's mean mass m, whether or not it has one, ln β = (K/kT − 3/2)/(m + 1), to first order in the mass. For the first site below at 300 K that is (45.997/25.852 − 1.5)/(19.00 + 1) = 13.96×10⁻³. Between two phases at equilibrium the difference of their 1000 ln β is the vibrational part of the fractionation, per thousand. In the heaviest elements the nucleus's size matters more.

| Element | Atoms | Nearest neighbour (Å) | K at 20 K (meV) | K at 300 K | K at 600 K | Force constant (N/m) | 1000 ln β at 300 K | At 600 K |
| --- | --- | --- | --- | --- | --- | --- | --- | --- |
| F | 1 | 1.938 | 24.708 | 45.997 | 81.395 | 118 | 13.96 | 3.71 |
| F | 1 | 1.918 | 25.055 | 46.501 | 81.703 | 128 | 14.94 | 4.01 |
| F | 1 | 1.940 | 25.084 | 46.112 | 81.456 | 120 | 14.19 | 3.77 |
| F | 1 | 1.924 | 26.357 | 46.691 | 81.780 | 130 | 15.31 | 4.09 |
| F | 1 | 1.915 | 25.278 | 46.631 | 81.774 | 130 | 15.19 | 4.08 |
| F | 1 | 1.934 | 26.497 | 46.590 | 81.713 | 128 | 15.11 | 4.02 |
| S | 1 | 2.087 | 21.598 | 43.953 | 80.249 | 139 | 6.05 | 1.58 |
| S | 1 | 2.432 | 21.807 | 43.719 | 80.100 | 131 | 5.78 | 1.49 |
| S | 1 | 2.043 | 21.912 | 44.239 | 80.407 | 147 | 6.39 | 1.67 |
| S | 1 | 2.047 | 22.309 | 44.791 | 80.713 | 163 | 7.04 | 1.85 |
| S | 1 | 2.436 | 20.791 | 43.460 | 79.968 | 124 | 5.48 | 1.41 |
| S | 1 | 2.466 | 20.758 | 43.296 | 79.877 | 119 | 5.29 | 1.36 |
| S | 1 | 2.075 | 22.312 | 44.191 | 80.369 | 145 | 6.33 | 1.65 |
| S | 1 | 2.066 | 22.529 | 44.298 | 80.433 | 148 | 6.46 | 1.68 |
| S | 1 | 2.396 | 31.882 | 47.537 | 82.102 | 234 | 10.25 | 2.66 |
| S | 1 | 2.397 | 31.609 | 47.396 | 82.026 | 230 | 10.08 | 2.62 |
| S | 1 | 2.396 | 31.740 | 47.464 | 82.062 | 232 | 10.16 | 2.64 |
| S | 1 | 2.392 | 31.955 | 47.576 | 82.123 | 235 | 10.29 | 2.67 |
| S | 1 | 2.391 | 32.234 | 47.724 | 82.203 | 239 | 10.47 | 2.72 |
| S | 1 | 2.398 | 31.789 | 47.488 | 82.075 | 233 | 10.19 | 2.64 |
| S | 1 | 2.066 | 21.216 | 44.597 | 80.624 | 159 | 6.81 | 1.79 |
| S | 1 | 2.047 | 22.101 | 44.896 | 80.778 | 167 | 7.16 | 1.88 |
| S | 1 | 2.406 | 21.586 | 43.708 | 80.097 | 130 | 5.77 | 1.49 |
| S | 1 | 2.043 | 22.559 | 44.877 | 80.768 | 166 | 7.14 | 1.88 |
| S | 1 | 2.392 | 31.915 | 47.555 | 82.112 | 235 | 10.27 | 2.67 |
| S | 1 | 2.397 | 31.694 | 47.439 | 82.049 | 231 | 10.13 | 2.63 |
| S | 1 | 2.397 | 31.790 | 47.488 | 82.075 | 233 | 10.19 | 2.64 |
| S | 1 | 2.392 | 32.160 | 47.686 | 82.182 | 238 | 10.42 | 2.71 |
| S | 1 | 2.396 | 31.796 | 47.492 | 82.078 | 233 | 10.20 | 2.65 |
| S | 1 | 2.394 | 31.682 | 47.434 | 82.047 | 231 | 10.13 | 2.63 |
| Sb | 1 | 1.918 | 14.118 | 42.270 | 79.417 | 368 | 1.10 | 0.29 |
| Sb | 1 | 2.466 | 10.888 | 40.383 | 78.376 | 159 | 0.51 | 0.13 |
| Sb | 1 | 2.447 | 11.079 | 40.492 | 78.433 | 171 | 0.54 | 0.14 |
| Sb | 1 | 2.432 | 11.537 | 40.538 | 78.456 | 175 | 0.55 | 0.14 |
| Sb | 1 | 2.406 | 11.110 | 40.474 | 78.424 | 169 | 0.53 | 0.14 |
| Sb | 1 | 1.915 | 13.832 | 42.261 | 79.418 | 369 | 1.10 | 0.29 |
| W | 1 | 2.396 | 16.817 | 41.891 | 79.156 | 471 | 0.65 | 0.17 |
| W | 1 | 2.392 | 16.854 | 41.901 | 79.161 | 472 | 0.65 | 0.17 |
| W | 1 | 2.391 | 16.871 | 41.913 | 79.168 | 474 | 0.66 | 0.17 |
| W | 1 | 2.396 | 16.835 | 41.895 | 79.158 | 472 | 0.65 | 0.17 |
| W | 1 | 2.392 | 16.891 | 41.920 | 79.172 | 476 | 0.66 | 0.17 |
| W | 1 | 2.392 | 16.836 | 41.896 | 79.159 | 472 | 0.65 | 0.17 |

### Limits

As a test, six supercells were drawn from the harmonic phonons' own distribution of displacements, with zero-point motion. This is the rms force that the harmonic constants miss in them, as a share of the whole, at the first of 100, 300 and 600 K where it passes 40%. A large share need not shift an element's mean frequency much.

| T (K) | All atoms of S7 | F | S | Sb | W |
| --- | --- | --- | --- | --- | --- |
| 300 | 29% | 48% | 24% | 41% | 14% |

The motion is harmonic, so the peaks are symmetric. These values have no error bar of their own. For F in S7 48% of the rms force isn't harmonic at 300 K, so that element's motion is rough from there. No separate long-range electric term is added to the phonons, so the splitting of longitudinal from transverse optical modes is missing at Γ and rough near it.

## Optical properties of SbWS4F in polymorph S7

It is one ordered structure, in space group P1.

#### Set-up

The cell has 42 atoms, and these vectors in Å, which fix the axes x, y and z and all fractional coordinates: a₁ = (5.5036, 0.0012, 0.0050); a₂ = (0.0956, 9.4467, -0.0027); a₃ = (2.1853, 1.1003, 17.7557). The ground state is that of r²SCAN+rVV10 in VASP, at 600 eV on a 3×2×1 mesh, with 360 valence electrons.

```
       N       E                     dE             d eps       ncg     rms          rms(c)
DAV:   1    -0.712913736719E+03   -0.71291E+03   -0.11404E+01  3045   0.168E+01    0.780E+01
DAV:   2    -0.712868171397E+03    0.45565E-01   -0.87809E-01  3540   0.803E+00    0.481E+01
DAV:   3    -0.712892338546E+03   -0.24167E-01   -0.37886E-01  3465   0.526E+00    0.136E+00
DAV:   4    -0.712879206169E+03    0.13132E-01   -0.90510E-02  3480   0.257E+00    0.704E-01
DAV:   5    -0.712878183264E+03    0.10229E-02   -0.35520E-02  3480   0.129E+00    0.406E-01
DAV:   6    -0.712878103048E+03    0.80216E-04   -0.54106E-03  3375   0.383E-01    0.252E-01
DAV:   7    -0.712878100133E+03    0.29146E-05   -0.14494E-03  3390   0.326E-01    0.107E-01
DAV:   8    -0.712878075422E+03    0.24712E-04   -0.34419E-04  2955   0.137E-01    0.468E-02
DAV:   9    -0.712878076360E+03   -0.93795E-06   -0.68116E-05  1920   0.585E-02
   1 F= -.71287808E+03 E0= -.71287808E+03  d E =-.174697E-19
```

Its density was then held while many empty bands were found on other meshes. ε₂ is the sum of the squared dipoles of all the vertical transitions at each energy, broadened by Gaussians of 0.1 eV, since tetrahedra need too much memory in so large a cell. This treats electrons and holes as independent, so it has no excitons, no local fields and no transitions that need a phonon. These are the optical run's main settings.

```
ENCUT = 600
NBANDS = 440
ISMEAR = 0
SIGMA = 0.1
METAGGA = R2SCAN
LUSE_VDW = True
BPARAM = 11.95
CPARAM = 0.0093
ICHARG = 11
LOPTICS = True
OMEGAMAX = 120
NEDOS = 12001
CSHIFT = 1e-06
```

#### Convergence

Both meshes are moved off Γ by half a step, along each axis that has more than one point. A point that lies right on a light band's edge gives that edge too much weight, and here the edge is at Γ.

On the 4×2×1 mesh VASP's real part begins with the static tensor:

```
  frequency dependent      REAL DIELECTRIC FUNCTION (independent particle, no local field effects) density-density
     E(ev)        X           Y           Z
    0.000000    9.035367    8.537730    6.113627
```

On the 6×3×2 mesh VASP's real part begins with the static tensor:

```
  frequency dependent      REAL DIELECTRIC FUNCTION (independent particle, no local field effects) density-density
     E(ev)        X           Y           Z
    0.000000    8.881760    8.692437    6.135820
```

| Mesh | Distinct points | Bands | Complete to (eV) | Least direct gap (eV) | ε₁(0) along x | Along y | Along z | Mean |
| --- | --- | --- | --- | --- | --- | --- | --- | --- |
| 4×2×1 | 4 | 450 | 22.27 | 2.115 | 9.031 | 8.535 | 6.113 | 7.893 |
| 6×3×2 | 18 | 480 | 23.6 | 2.001 | 8.879 | 8.689 | 6.135 | 7.901 |

A run is complete up to its top band's lowest level, measured from the valence top. VASP rounds the number of bands up to suit its processors, so two meshes can have unlike numbers. The finer mesh is the one used from here on. As a check, the static limit was also summed directly from the dipoles at the mesh's points, as ε = 1 + (8π e²/V) Σ w r²/ΔE, where r² is the squared dipole as a mean over x, y and z, with e² = 14.400 eV Å, V = 923.04 Å³ and w each point's weight with its spins. That gives 7.901, against 7.903 from VASP. Up to 20 eV, where both runs are complete, this sum is 7.828 on the coarser mesh and 7.829 on the finer. The table shows how this sum and the oscillator strengths build up with the transitions' energy.

| Up to (eV) | ε₁(0) so far | Electrons' worth of strength |
| --- | --- | --- |
| 3 | 1.923 | 4.25 |
| 4 | 3.465 | 16.43 |
| 5 | 4.456 | 29.98 |
| 6 | 5.318 | 47.32 |
| 7 | 6.033 | 67.41 |
| 8 | 6.446 | 82.85 |
| 9 | 6.767 | 98.32 |
| 10 | 7.069 | 116.53 |
| 12 | 7.449 | 146.75 |
| 14 | 7.640 | 168.01 |
| 16 | 7.744 | 183.51 |
| 18 | 7.798 | 193.84 |
| 20 | 7.829 | 201.21 |
| 22 | 7.846 | 206.27 |
| 24 | 7.857 | 210.25 |
| 26 | 7.865 | 213.26 |
| 28 | 7.869 | 215.22 |
| 30 | 7.870 | 215.95 |
| all | 7.901 | 256.99 |

A complete set of bands would give about the cell's 360 electrons, so 103 are missing, all in transitions above 23.6 eV. One electron's strength at the energy ΔE adds (4π e² ħ²/mV)/ΔE² = 1.49 eV²/ΔE² to the static permittivity. So the permittivity here is too low, by at most 103 × 1.49/23.6² = 0.28, and by less as far as those transitions lie higher.

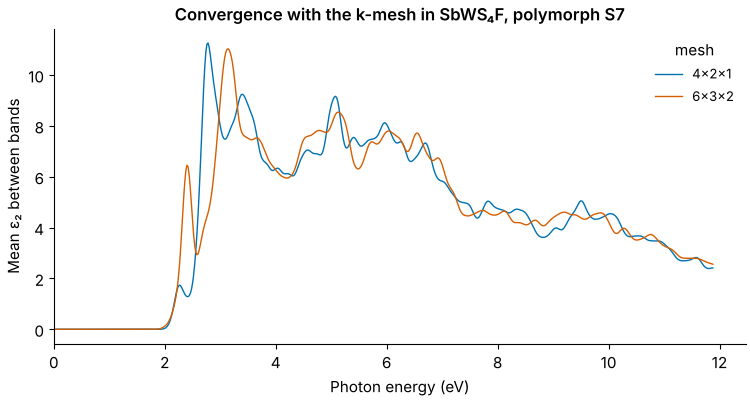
The mean ε₂ of transitions between bands on each k-mesh, as calculated, with no shift and no further smoothing.

#### The gap

The band edges were sought on the finer mesh and in a further run at the held density, at Γ and at the band edges' own points. These are VASP's levels in eV round the gap, where the edges and the least direct gap lie.

```
 k-point     2 :       0.5000    0.0000    0.5000
  band No.  band energies     occupation
    179       3.6528      2.00000
    180       3.9454      2.00000
    181       6.0301      0.00000
    182       6.0628      0.00000
 k-point     3 :       0.0000    0.0000    0.0000
  band No.  band energies     occupation
    179       3.7572      2.00000
    180       3.8498      2.00000
    181       5.7317      0.00000
    182       5.7353      0.00000
```

So r²SCAN+rVV10 has the valence top at (0.5, 0, 0.5) and the conduction bottom at Γ, and its gap is 5.7317 − 3.9454 = 1.786 eV. The least direct gap is 1.882 eV, at Γ.

A semilocal functional tends to make gaps too narrow, so the levels were calculated again in the hybrid HSE06. A gap needs fewer k-points than a spectrum does. It was run at 500 eV on a 3×2×1 mesh, with the band edges' own points added at no weight where the mesh lacks them. r²SCAN was run first with the same settings and no rVV10, to give the starting orbitals and a gap to compare with.

```
 k-point     5 :       0.5000    0.0000    0.5000
  band No.  band energies     occupation
    179       3.6703      2.00000
    180       3.9583      2.00000
    181       6.0629      0.00000
    182       6.1011      0.00000
 k-point     1 :       0.0000    0.0000    0.0000
  band No.  band energies     occupation
    179       3.7739      2.00000
    180       3.8673      2.00000
    181       5.7484      0.00000
    182       5.7516      0.00000
```

Its gap is 5.7484 − 3.9583 = 1.790 eV, and its least direct gap among these few points 1.881 eV. The hybrid then took these settings and cycles.

```
ENCUT = 500
NBANDS = 224
GGA = PE
LHFCALC = True
HFSCREEN = 0.20787
PRECFOCK = Fast
```

```
       N       E                     dE             d eps       ncg     rms          rms(c)
DAV:   1    -0.309906401951E+03   -0.30991E+03   -0.94657E+00  3312   0.125E+01    0.114E+02
DAV:   2    -0.310001694001E+03   -0.95292E-01   -0.95960E-01  4448   0.619E+00    0.114E+02
DAV:   3    -0.309981149144E+03    0.20545E-01   -0.87986E-02  3808   0.118E+00    0.954E+01
DAV:   4    -0.309975298462E+03    0.58507E-02   -0.26697E-02  3856   0.672E-01    0.738E+01
DAV:   5    -0.309972356875E+03    0.29416E-02   -0.60399E-03  3088   0.378E-01    0.560E+01
DAV:   6    -0.309970940688E+03    0.14162E-02   -0.16132E-03  2128   0.313E-01    0.418E+01
DAV:   7    -0.309970412306E+03    0.52838E-03   -0.11637E-03  1856   0.390E-01    0.313E+01
DAV:   8    -0.309970238545E+03    0.17376E-03   -0.13579E-03  1776   0.390E-01
   1 F= -.30997024E+03 E0= -.30997024E+03  d E =-.259076E-18
```

These are its levels at every point that was run.

```
 k-point     1 :       0.0000    0.0000    0.0000
  band No.  band energies     occupation
    179       3.5594      2.00000
    180       3.6080      2.00000
    181       5.9055      0.00000
    182       5.9099      0.00000
 k-point     2 :       0.3333    0.0000    0.0000
  band No.  band energies     occupation
    179       3.3498      2.00000
    180       3.4633      2.00000
    181       6.2919      0.00000
    182       6.4818      0.00000
 k-point     3 :       0.0000    0.5000    0.0000
  band No.  band energies     occupation
    179       3.3181      2.00000
    180       3.5683      2.00000
    181       6.3597      0.00000
    182       6.4079      0.00000
 k-point     4 :       0.3333    0.5000    0.0000
  band No.  band energies     occupation
    179       3.3431      2.00000
    180       3.4702      2.00000
    181       6.2343      0.00000
    182       6.3070      0.00000
 k-point     5 :       0.5000    0.0000    0.5000
  band No.  band energies     occupation
    179       3.3055      2.00000
    180       3.5956      2.00000
    181       6.2768      0.00000
    182       6.3620      0.00000
```

The valence top lies at Γ and the conduction bottom at Γ, so the gap is 5.9055 − 3.6080 = 2.297 eV. Among these points the least direct gap is 2.297 eV, at Γ. At the same settings the hybrid thus changes the gap by +0.507 eV. Those settings, with no rVV10, a lower cutoff and fewer points, take the gap from r²SCAN+rVV10's 1.786 to 1.790 eV, which no error bar here covers. Against the gap of the spectrum's own bands, HSE06's lies 2.2975 − 1.7863 = 0.5112 eV higher. Moving all their empty levels up by that puts their least direct gap at 1.882 + 0.511 = 2.39 eV.

For an error bar both were run again on a 2×2×1 mesh. First r²SCAN, then HSE06:

```
 k-point     5 :       0.5000    0.0000    0.5000
  band No.  band energies     occupation
    179       3.6792      2.00000
    180       3.9601      2.00000
    181       6.0739      0.00000
    182       6.1119      0.00000
 k-point     1 :       0.0000    0.0000    0.0000
  band No.  band energies     occupation
    179       3.7755      2.00000
    180       3.8721      2.00000
    181       5.7487      0.00000
    182       5.7520      0.00000
```

```
 k-point     1 :       0.0000    0.0000    0.0000
  band No.  band energies     occupation
    179       3.5497      2.00000
    180       3.6115      2.00000
    181       5.9223      0.00000
    182       5.9264      0.00000
```

Here the gaps are 5.7487 − 3.9601 = 1.789 eV and 5.9223 − 3.6115 = 2.311 eV, so the hybrid's change is +0.522 eV. HSE06's gaps on the two meshes differ by |2.2975 − 2.3108| = 0.0133 eV.

Heavy atoms' orbitals make up part of the band edges, so r²SCAN was also run with spinors and spin–orbit coupling, self-consistently on a 2×2×1 mesh with the band edges' own points added. Without the coupling it gave edges that are already printed above. These are the edges with it, where each level holds one electron.

```
 k-point     1 :       0.0000    0.0000    0.0000
  band No.  band energies     occupation
    357       3.8781      1.00000
    358       3.8781      1.00000
    359       3.9662      1.00000
    360       3.9662      1.00000
    361       5.6919      0.00000
    362       5.6919      0.00000
    363       5.7230      0.00000
    364       5.7230      0.00000
```

The gap goes from 5.7487 − 3.9601 = 1.789 eV to 5.6919 − 3.9662 = 1.726 eV, a change of -0.063 eV. Added to HSE06's gap, that gives 2.23 eV. The spectrum below leaves the coupling out.

#### Which transitions are allowed

A transition's oscillator strength along an axis is f = ΔE |r|² / (ħ²/2m), with r the dipole between its two states, read from VASP's file WAVEDER. It is added up over degenerate levels, for one spin. ħ²/2m is 3.810 eV Å². Here and below, physical constants are CODATA's. V1 is the highest filled band and C1 the lowest empty one. Here a transition counts as allowed if f reaches 0.05 along some axis, as forbidden if it stays under 0.001, and as weak in between. These are the lowest at the points of the further run, among those from at most the 11 highest filled bands to at most the 7 lowest empty ones, with r²SCAN+rVV10's own energies.

At (-0.417, 0.5, 0.25):

| ΔE (eV) | From | To | r² along x, y, z (Å²) | f along x | f along y | f along z | Kind |
| --- | --- | --- | --- | --- | --- | --- | --- |
| 2.001 | V1 (S p 63% and Sb p 17%) | C1 (W d 56%, S p 18% and Sb p 14%) | 0.0566, 0.0117, 0.1313 | 0.0297 | 0.0062 | 0.0689 | allowed |
| 2.058 | V1 (S p 63% and Sb p 17%) | C2 (W d 69% and S p 20%) | 0.0172, 0.0084, 0.0076 | 0.0093 | 0.0046 | 0.0041 | weak |
| 2.081 | V1 (S p 63% and Sb p 17%) | C3 (W d 67% and S p 24%) | 0.0036, 0.0005, 0.0360 | 0.0020 | 0.0003 | 0.0197 | weak |
| 2.146 | V2 (S p 69% and Sb p 18%) | C1 (W d 56%, S p 18% and Sb p 14%) | 0.1372, 0.0900, 0.0271 | 0.0773 | 0.0507 | 0.0152 | allowed |
| 2.149 | V1 (S p 63% and Sb p 17%) | C4 (W d 65% and S p 21%) | 0.0172, 0.0191, 0.0204 | 0.0097 | 0.0108 | 0.0115 | weak |
| 2.204 | V2 (S p 69% and Sb p 18%) | C2 (W d 69% and S p 20%) | 0.0322, 0.0046, 0.0311 | 0.0186 | 0.0027 | 0.0180 | weak |
| 2.227 | V2 (S p 69% and Sb p 18%) | C3 (W d 67% and S p 24%) | 0.0541, 0.0069, 0.0338 | 0.0316 | 0.0040 | 0.0197 | weak |
| 2.281 | V1 (S p 63% and Sb p 17%) | C5 (Sb p 41%, W d 29% and S p 16%) | 0.0478, 0.0064, 0.0349 | 0.0286 | 0.0038 | 0.0209 | weak |
| 2.294 | V2 (S p 69% and Sb p 18%) | C4 (W d 65% and S p 21%) | 0.1231, 0.0096, 0.0180 | 0.0741 | 0.0058 | 0.0108 | allowed |
| 2.425 | V3 (S p 77% and Sb p 11%) | C1 (W d 56%, S p 18% and Sb p 14%) | 0.0103, 0.0247, 0.0191 | 0.0066 | 0.0157 | 0.0121 | weak |
| 2.427 | V2 (S p 69% and Sb p 18%) | C5 (Sb p 41%, W d 29% and S p 16%) | 0.8196, 0.0637, 0.0217 | 0.5220 | 0.0405 | 0.0138 | allowed |
| 2.453 | V1 (S p 63% and Sb p 17%) | C6 (Sb p 31%, S p 29% and W d 23%) | 0.0138, 0.0179, 0.0033 | 0.0089 | 0.0115 | 0.0021 | weak |

At (0.5, 0, 0.5):

| ΔE (eV) | From | To | r² along x, y, z (Å²) | f along x | f along y | f along z | Kind |
| --- | --- | --- | --- | --- | --- | --- | --- |
| 2.085 | V1 (S p 66%, Sb p 13% and Sb s 11%) | C1 (Sb p 41%, W d 25% and S p 17%) | 0.0053, 0.0055, 0.0851 | 0.0029 | 0.0030 | 0.0465 | weak |
| 2.117 | V1 (S p 66%, Sb p 13% and Sb s 11%) | C2 (S p 36%, Sb p 26%, W d 18% and S s 14%) | 0.0000, 0.0114, 0.0071 | 0.0000 | 0.0063 | 0.0040 | weak |
| 2.200 | V1 (S p 66%, Sb p 13% and Sb s 11%) | C3 (W d 54%, S p 21% and Sb p 15%) | 0.0816, 0.0111, 0.0185 | 0.0471 | 0.0064 | 0.0107 | weak |
| 2.257 | V1 (S p 66%, Sb p 13% and Sb s 11%) | C4 (W d 56%, S p 23% and Sb p 11%) | 0.0236, 0.0727, 0.0043 | 0.0140 | 0.0431 | 0.0026 | weak |
| 2.289 | V1 (S p 66%, Sb p 13% and Sb s 11%) | C5 (W d 50%, S p 20% and Sb p 18%) | 0.0534, 0.0646, 0.0031 | 0.0321 | 0.0388 | 0.0019 | weak |
| 2.376 | V1 (S p 66%, Sb p 13% and Sb s 11%) | C6 (Sb p 34%, W d 31% and S p 22%) | 0.0082, 0.0015, 0.0047 | 0.0051 | 0.0009 | 0.0029 | weak |
| 2.377 | V2 (S p 64% and Sb p 21%) | C1 (Sb p 41%, W d 25% and S p 17%) | 0.0340, 0.1622, 0.1008 | 0.0212 | 0.1012 | 0.0629 | allowed |
| 2.410 | V2 (S p 64% and Sb p 21%) | C2 (S p 36%, Sb p 26%, W d 18% and S s 14%) | 0.0229, 0.2007, 0.0038 | 0.0145 | 0.1269 | 0.0024 | allowed |
| 2.418 | V1 (S p 66%, Sb p 13% and Sb s 11%) | C7 (W d 80% and S p 12%) | 0.0000, 0.2211, 0.0022 | 0.0000 | 0.1403 | 0.0014 | allowed |
| 2.493 | V2 (S p 64% and Sb p 21%) | C3 (W d 54%, S p 21% and Sb p 15%) | 0.0001, 0.0139, 0.1079 | 0.0000 | 0.0091 | 0.0706 | allowed |
| 2.550 | V2 (S p 64% and Sb p 21%) | C4 (W d 56%, S p 23% and Sb p 11%) | 0.0137, 0.0100, 0.0000 | 0.0092 | 0.0067 | 0.0000 | weak |
| 2.582 | V2 (S p 64% and Sb p 21%) | C5 (W d 50%, S p 20% and Sb p 18%) | 0.0167, 0.1368, 0.1448 | 0.0113 | 0.0927 | 0.0981 | allowed |

At Γ:

| ΔE (eV) | From | To | r² along x, y, z (Å²) | f along x | f along y | f along z | Kind |
| --- | --- | --- | --- | --- | --- | --- | --- |
| 1.882 | V1 (W d 72% and S p 20%) | C1 (W d 86%) | 0.0198, 0.0885, 0.0000 | 0.0098 | 0.0437 | 0.0000 | weak |
| 1.885 | V1 (W d 72% and S p 20%) | C2 (W d 86%) | 0.0683, 0.0128, 0.0000 | 0.0338 | 0.0063 | 0.0000 | weak |
| 1.960 | V1 (W d 72% and S p 20%) | C3 (W d 66% and S p 20%) | 0.0005, 0.0000, 0.0052 | 0.0003 | 0.0000 | 0.0027 | weak |
| 1.974 | V2 (W d 70% and S p 22%) | C1 (W d 86%) | 4.3628, 0.0020, 0.0000 | 2.2610 | 0.0010 | 0.0000 | allowed |
| 1.978 | V2 (W d 70% and S p 22%) | C2 (W d 86%) | 0.0085, 4.4212, 0.0001 | 0.0044 | 2.2955 | 0.0000 | allowed |
| 2.000 | V3 (W d 80% and S p 17%) | C1 (W d 86%) | 0.0316, 5.1748, 0.0000 | 0.0166 | 2.7161 | 0.0000 | allowed |
| 2.003 | V3 (W d 80% and S p 17%) | C2 (W d 86%) | 4.8954, 0.0572, 0.0000 | 2.5740 | 0.0301 | 0.0000 | allowed |
| 2.023 | V4 (S p 45%, W d 33% and Sb p 14%) | C1 (W d 86%) | 0.8265, 0.6177, 0.0000 | 0.4389 | 0.3280 | 0.0000 | allowed |
| 2.027 | V4 (S p 45%, W d 33% and Sb p 14%) | C2 (W d 86%) | 0.6023, 0.8874, 0.0000 | 0.3204 | 0.4720 | 0.0000 | allowed |
| 2.052 | V2 (W d 70% and S p 22%) | C3 (W d 66% and S p 20%) | 0.0024, 0.0064, 0.0326 | 0.0013 | 0.0035 | 0.0175 | weak |
| 2.077 | V3 (W d 80% and S p 17%) | C3 (W d 66% and S p 20%) | 0.0026, 0.0031, 0.0048 | 0.0014 | 0.0017 | 0.0026 | weak |
| 2.078 | V1 (W d 72% and S p 20%) | C4 (W d 72% and S p 20%) | 0.0003, 0.0002, 0.0121 | 0.0002 | 0.0001 | 0.0066 | weak |

The lowest transition, at Γ, goes from W d 72% and S p 20% to W d 86%. It is weak, with f = 0.044 along y. The lowest allowed one at the points listed lies 0.092 eV higher, at Γ.

#### The spectrum

These are rows of VASP's imaginary part, every 0.1 eV and then every 0.5, on the 6×3×2 mesh, from just under the gap, before any shift.

```
  frequency dependent IMAGINARY DIELECTRIC FUNCTION (independent particle, no local field effects) density-density
     E(ev)      X         Y         Z
    1.600000    0.000000    0.000000    0.000000
    1.700000    0.000003    0.000001    0.000007
    1.800000    0.000525    0.000131    0.001167
    1.900000    0.015455    0.004656    0.032191
    2.000000    0.115031    0.057124    0.185010
    2.100000    0.601269    0.341081    0.338167
    2.200000    2.296964    1.125790    0.410059
    2.300000    5.854200    4.812391    0.513332
    2.400000    9.607318    8.955790    0.717546
    2.500000    6.041102    5.647303    0.955334
    2.600000    4.327091    3.388023    1.138162
    2.700000    5.686465    4.640449    1.500058
    2.800000    6.380558    6.034325    1.810362
    2.900000    9.447953    7.995711    1.946470
    3.000000   13.193106   12.070440    1.849251
    3.100000   15.130328   15.593602    2.010868
    3.200000   15.647783   14.388282    2.222088
    3.300000   12.895375   11.414562    2.346955
    3.400000   10.264856   10.118727    2.537222
    3.500000    9.640364   10.177474    2.702761
    3.600000    9.632618    9.659072    3.103887
    3.700000    9.551342    9.325503    3.532557
    3.800000    8.698868    9.153832    3.329829
    3.900000    8.332502    8.238894    3.024890
    4.000000    8.533405    7.234068    3.033007
    4.100000    8.058976    6.924781    3.136627
    4.200000    7.233490    7.129426    3.471578
    4.300000    7.067097    7.325360    3.883797
    4.400000    7.866347    8.035443    4.283507
    4.500000    8.826537    9.033756    4.473900
    4.600000    8.918291    9.459309    4.458977
    4.700000    9.168961    9.672673    4.344339
    4.800000    9.882908    9.319493    4.241486
    4.900000    9.973610    8.490503    4.723523
    5.000000    9.325846    8.818450    5.863904
    5.100000    8.818460   10.417928    6.243441
    5.200000    9.116997    9.732584    6.415392
    5.300000    8.428302    7.840214    6.798682
    5.400000    6.895651    6.479111    6.455903
    5.500000    6.271914    6.145456    6.552243
    5.600000    6.863811    6.693555    6.730498
    5.700000    7.389712    7.209448    7.401829
    5.800000    7.002115    7.408996    7.463705
    5.900000    6.830265    7.526878    7.929625
    6.000000    6.819280    7.351666    9.158439
    6.100000    6.575321    6.988930    9.606990
    6.200000    6.445792    6.695052    9.554819
    6.300000    6.273189    6.332900    9.133336
    6.400000    5.792281    5.948530    9.298573
    6.500000    5.782816    5.953113   11.020171
    6.600000    5.466536    6.075118   11.230169
    6.700000    5.321627    6.134621    9.599726
    6.800000    5.215820    6.012574    8.799770
    6.900000    5.471739    6.162294    8.567398
    7.000000    5.349198    6.099025    7.934767
    7.100000    5.339229    5.882436    6.077068
    7.200000    5.494248    5.831306    4.807339
    7.300000    4.844210    5.252137    4.316637
    7.400000    4.379015    4.782234    4.309733
    7.500000    4.312399    4.632777    4.449395
    7.600000    4.386207    4.825016    4.482304
    7.700000    4.455081    4.805474    4.774984
    7.800000    4.658132    4.663115    4.534225
    7.900000    4.788932    4.711633    4.010421
    8.000000    4.603001    4.738045    4.203553
    8.100000    4.643616    4.691418    4.546294
    8.200000    4.599647    4.430636    4.383295
    8.300000    4.164101    4.146784    4.299834
    8.400000    3.896204    4.263243    4.433151
    8.500000    3.863510    4.222126    4.253834
    8.600000    3.999322    4.324502    4.289735
    8.700000    3.975233    4.276755    4.584634
    8.800000    3.561672    3.833600    4.845761
    8.900000    3.546060    3.830970    5.112954
    9.000000    3.726994    3.804984    5.628947
    9.100000    3.695855    3.985219    5.930411
    9.200000    3.774365    4.146080    5.883020
    9.300000    3.871086    4.017059    5.702148
    9.400000    3.860693    3.739934    5.883436
    9.500000    3.517718    3.571524    6.057278
    9.600000    2.992350    3.488127    6.528445
    9.700000    2.849851    3.627520    6.969156
    9.800000    3.010388    3.659866    6.987866
    9.900000    3.326210    3.674231    6.672601
   10.000000    3.236302    3.537423    5.921640
   10.100000    3.026234    3.303246    5.111402
   10.200000    3.466521    3.108067    4.959716
   10.300000    3.752179    3.133229    4.997013
   10.400000    3.295182    2.908604    4.823644
   10.500000    3.061598    2.883218    4.573379
   10.600000    3.242767    2.966661    4.489462
   10.700000    3.389692    3.133413    4.526789
   10.800000    3.476663    3.304194    4.314727
   10.900000    3.295057    3.092553    4.012425
   11.000000    3.092026    2.859172    3.876571
   11.100000    3.036805    2.785354    3.723595
   11.200000    2.768027    2.764090    3.542730
   11.300000    2.474598    2.615346    3.403989
   11.400000    2.556318    2.584024    3.223415
   11.500000    2.753486    2.567276    3.069416
   11.600000    2.766094    2.495429    3.097246
   11.700000    2.621513    2.523638    2.956360
   11.800000    2.568374    2.645750    2.621854
   12.000000    2.432263    2.547647    2.559539
   12.500000    2.299152    2.183738    2.089827
   13.000000    2.068386    1.876941    1.810158
   13.500000    1.652104    1.567789    1.605959
   14.000000    1.473428    1.598431    1.519686
   14.500000    1.332993    1.393180    1.456645
   15.000000    1.160407    1.120489    1.238015
   15.500000    0.990332    0.946513    1.037357
   16.000000    0.921716    0.901935    0.848010
   16.500000    0.798583    0.761386    0.686574
   17.000000    0.848823    0.832052    0.618275
   17.500000    0.653865    0.689015    0.630957
   18.000000    0.584835    0.550768    0.525871
   18.500000    0.538597    0.524627    0.467230
   19.000000    0.459674    0.471034    0.417209
   19.500000    0.422866    0.426826    0.372082
   20.000000    0.377326    0.353079    0.337444
   20.500000    0.331452    0.304167    0.303423
   21.000000    0.283588    0.274267    0.280791
   21.500000    0.253050    0.247507    0.261045
   22.000000    0.235820    0.229655    0.235417
   22.500000    0.219746    0.217339    0.212495
   23.000000    0.197870    0.209120    0.201156
   23.500000    0.197070    0.190440    0.194089
```

Every transition under 30 eV was moved up by the 0.511 eV that brings the gap to HSE06's, with its dipole kept, and ε₁ was found again. That takes the mean static permittivity from 7.90 to 7.23, with principal values from 5.73 to 8.21.

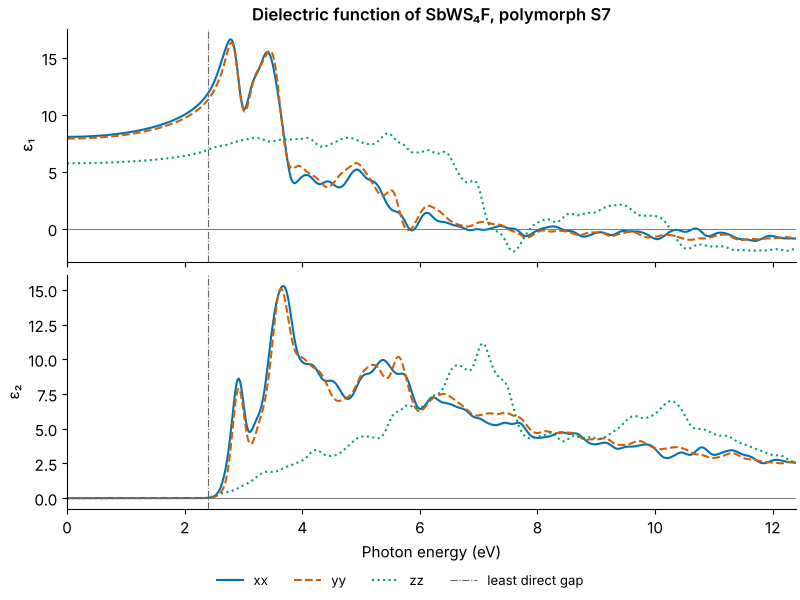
The real (top) and imaginary (bottom) diagonal parts of the dielectric tensor from independent transitions in r²SCAN+rVV10, moved up by 0.51 eV to HSE06's gap, smoothed by 0.05 eV.

The table gives the tensor that results, in the axes above, each value as a mean over 0.02 eV. The complex index is n + ik = √ε, the absorption coefficient is α = 4πk/λ, and the reflectance face on is |(√ε − 1)/(√ε + 1)|². In the table n, k and α are those of the mean of the tensor's diagonal, and R is the mean over its three principal polarisations.

| Energy (eV) | ε₁ xx | ε₁ yy | ε₁ zz | ε₁ xy | ε₁ xz | ε₁ yz | ε₂ xx | ε₂ yy | ε₂ zz | ε₂ xy | ε₂ xz | ε₂ yz | n | k | α (1/µm) | R (%) |
| --- | --- | --- | --- | --- | --- | --- | --- | --- | --- | --- | --- | --- | --- | --- | --- | --- |
| 0.0 | 8.05 | 7.90 | 5.73 | -0.22 | 0.02 | 0.04 | 0.00 | 0.00 | 0.00 | 0.00 | 0.00 | 0.00 | 2.689 | 0.000 | 0.00 | 20.8 |
| 0.5 | 8.14 | 7.98 | 5.77 | -0.22 | 0.02 | 0.04 | 0.00 | 0.00 | 0.00 | 0.00 | 0.00 | 0.00 | 2.701 | 0.000 | 0.00 | 21.0 |
| 1.0 | 8.41 | 8.24 | 5.87 | -0.23 | 0.02 | 0.05 | 0.00 | 0.00 | 0.00 | 0.00 | 0.00 | 0.00 | 2.740 | 0.000 | 0.00 | 21.5 |
| 1.4 | 8.82 | 8.61 | 6.01 | -0.25 | 0.02 | 0.07 | 0.00 | 0.00 | 0.00 | 0.00 | 0.00 | 0.00 | 2.795 | 0.000 | 0.00 | 22.2 |
| 1.5 | 8.96 | 8.74 | 6.06 | -0.25 | 0.02 | 0.07 | 0.00 | 0.00 | 0.00 | 0.00 | 0.00 | 0.00 | 2.814 | 0.000 | 0.00 | 22.4 |
| 1.6 | 9.11 | 8.88 | 6.11 | -0.26 | 0.02 | 0.08 | 0.00 | 0.00 | 0.00 | 0.00 | 0.00 | 0.00 | 2.834 | 0.000 | 0.00 | 22.6 |
| 1.7 | 9.29 | 9.05 | 6.17 | -0.27 | 0.02 | 0.08 | 0.00 | 0.00 | 0.00 | 0.00 | 0.00 | 0.00 | 2.858 | 0.000 | 0.00 | 22.9 |
| 1.8 | 9.49 | 9.23 | 6.23 | -0.27 | 0.02 | 0.09 | 0.00 | 0.00 | 0.00 | 0.00 | 0.00 | 0.00 | 2.884 | 0.000 | 0.00 | 23.3 |
| 1.9 | 9.72 | 9.44 | 6.30 | -0.28 | 0.02 | 0.10 | 0.00 | 0.00 | 0.00 | 0.00 | 0.00 | 0.00 | 2.914 | 0.000 | 0.00 | 23.6 |
| 2.0 | 10.00 | 9.69 | 6.39 | -0.29 | 0.02 | 0.11 | 0.00 | 0.00 | 0.00 | 0.00 | 0.00 | 0.00 | 2.948 | 0.000 | 0.00 | 24.0 |
| 2.1 | 10.32 | 9.98 | 6.48 | -0.30 | 0.02 | 0.12 | 0.00 | 0.00 | 0.00 | 0.00 | 0.00 | 0.00 | 2.988 | 0.000 | 0.00 | 24.5 |
| 2.2 | 10.71 | 10.33 | 6.59 | -0.32 | 0.02 | 0.14 | 0.00 | 0.00 | 0.00 | 0.00 | 0.00 | 0.00 | 3.035 | 0.000 | 0.00 | 25.1 |
| 2.3 | 11.20 | 10.75 | 6.73 | -0.34 | 0.01 | 0.16 | 0.00 | 0.00 | 0.00 | 0.00 | 0.00 | 0.00 | 3.092 | 0.000 | 0.00 | 25.7 |
| 2.4 | 11.86 | 11.31 | 6.93 | -0.36 | 0.01 | 0.19 | 0.01 | 0.00 | 0.03 | 0.00 | 0.00 | 0.00 | 3.167 | 0.002 | 0.05 | 26.6 |
| 2.5 | 12.79 | 12.09 | 7.14 | -0.40 | 0.01 | 0.23 | 0.10 | 0.05 | 0.16 | -0.02 | 0.01 | 0.02 | 3.267 | 0.016 | 0.40 | 27.7 |
| 2.6 | 14.23 | 13.21 | 7.22 | -0.42 | 0.00 | 0.28 | 0.52 | 0.30 | 0.33 | -0.08 | 0.00 | 0.05 | 3.400 | 0.056 | 1.48 | 29.0 |
| 2.7 | 15.90 | 14.88 | 7.32 | -0.37 | 0.00 | 0.33 | 2.03 | 0.96 | 0.40 | -0.09 | 0.02 | 0.11 | 3.567 | 0.159 | 4.34 | 30.7 |
| 2.8 | 17.12 | 17.03 | 7.50 | -0.43 | -0.07 | 0.33 | 5.17 | 4.10 | 0.50 | -0.08 | 0.02 | 0.17 | 3.751 | 0.434 | 12.32 | 32.8 |
| 2.9 | 14.00 | 13.86 | 7.68 | -0.33 | -0.07 | 0.38 | 9.52 | 8.78 | 0.69 | -0.22 | -0.06 | 0.20 | 3.555 | 0.890 | 26.16 | 33.1 |
| 3.0 | 9.57 | 9.55 | 7.78 | -0.24 | -0.08 | 0.44 | 6.74 | 6.27 | 0.93 | -0.06 | -0.09 | 0.34 | 3.087 | 0.752 | 22.88 | 28.7 |
| 3.1 | 12.00 | 11.42 | 7.88 | -0.23 | -0.01 | 0.41 | 4.26 | 3.46 | 1.11 | 0.02 | -0.17 | 0.49 | 3.262 | 0.452 | 14.19 | 28.6 |
| 3.2 | 13.37 | 13.63 | 8.00 | -0.25 | 0.01 | 0.36 | 5.58 | 4.50 | 1.45 | 0.29 | -0.09 | 0.70 | 3.460 | 0.555 | 18.01 | 30.9 |
| 3.3 | 14.42 | 14.33 | 7.89 | -0.68 | -0.04 | 0.09 | 6.27 | 5.91 | 1.78 | 0.62 | -0.21 | 0.86 | 3.555 | 0.654 | 21.88 | 32.1 |
| 3.4 | 15.83 | 15.47 | 7.67 | -1.40 | 0.15 | -0.16 | 8.98 | 7.61 | 1.94 | 0.37 | -0.29 | 0.81 | 3.700 | 0.835 | 28.77 | 33.9 |
| 3.5 | 14.59 | 15.77 | 7.64 | -1.72 | 0.31 | -0.32 | 12.77 | 11.45 | 1.85 | -0.41 | -0.13 | 0.74 | 3.744 | 1.161 | 41.17 | 35.7 |
| 3.6 | 11.41 | 12.02 | 7.80 | -1.37 | 0.23 | -0.50 | 14.94 | 15.39 | 1.98 | -1.15 | 0.02 | 0.61 | 3.563 | 1.512 | 55.16 | 37.0 |
| 3.7 | 7.77 | 7.00 | 7.83 | -0.75 | 0.14 | -0.54 | 15.57 | 14.67 | 2.19 | -1.36 | 0.03 | 0.36 | 3.218 | 1.680 | 63.00 | 37.1 |
| 3.8 | 4.06 | 5.04 | 7.81 | -0.44 | 0.07 | -0.44 | 13.41 | 11.77 | 2.35 | -1.22 | 0.01 | 0.25 | 2.864 | 1.602 | 61.69 | 35.3 |
| 3.9 | 4.01 | 5.54 | 7.86 | -0.16 | 0.05 | -0.40 | 10.51 | 10.21 | 2.52 | -1.28 | -0.09 | 0.20 | 2.782 | 1.392 | 55.04 | 32.7 |
| 4.0 | 4.64 | 5.40 | 7.87 | 0.19 | 0.17 | -0.32 | 9.70 | 10.21 | 2.68 | -0.92 | -0.20 | 0.21 | 2.791 | 1.349 | 54.68 | 32.2 |
| 4.1 | 4.76 | 4.88 | 8.03 | -0.03 | 0.36 | -0.32 | 9.65 | 9.72 | 3.03 | -0.63 | -0.10 | 0.22 | 2.775 | 1.345 | 55.89 | 32.1 |
| 4.2 | 4.22 | 4.63 | 7.64 | -0.24 | 0.35 | -0.34 | 9.59 | 9.36 | 3.54 | -0.78 | 0.11 | 0.33 | 2.719 | 1.378 | 58.68 | 31.9 |
| 4.3 | 3.80 | 4.18 | 7.16 | 0.01 | 0.18 | -0.54 | 8.78 | 9.15 | 3.36 | -1.13 | 0.20 | 0.28 | 2.622 | 1.353 | 58.96 | 30.9 |
| 4.4 | 4.20 | 3.56 | 7.21 | 0.52 | 0.09 | -0.55 | 8.34 | 8.39 | 3.05 | -0.74 | 0.06 | 0.08 | 2.575 | 1.280 | 57.09 | 30.0 |
| 4.5 | 4.04 | 3.76 | 7.45 | 0.12 | 0.18 | -0.40 | 8.54 | 7.33 | 3.03 | -0.23 | 0.00 | -0.01 | 2.567 | 1.227 | 55.98 | 29.4 |
| 4.6 | 3.58 | 4.52 | 7.70 | -0.29 | 0.25 | -0.35 | 8.12 | 6.93 | 3.11 | -0.63 | 0.03 | 0.12 | 2.577 | 1.174 | 54.75 | 28.8 |
| 4.7 | 3.71 | 5.02 | 7.95 | 0.02 | 0.29 | -0.47 | 7.31 | 7.11 | 3.44 | -0.95 | 0.12 | 0.09 | 2.618 | 1.136 | 54.14 | 28.5 |
| 4.8 | 4.57 | 5.37 | 7.98 | 0.30 | 0.24 | -0.45 | 7.05 | 7.30 | 3.84 | -0.82 | 0.18 | 0.04 | 2.691 | 1.127 | 54.81 | 28.7 |
| 4.9 | 5.28 | 5.85 | 7.87 | 0.26 | 0.23 | -0.54 | 7.72 | 7.89 | 4.23 | -0.70 | 0.19 | 0.02 | 2.783 | 1.188 | 59.02 | 29.8 |
| 5.0 | 5.01 | 5.53 | 7.58 | 0.36 | 0.25 | -0.54 | 8.76 | 8.96 | 4.45 | -0.83 | 0.28 | -0.18 | 2.791 | 1.324 | 67.07 | 31.3 |
| 5.1 | 4.30 | 4.77 | 7.43 | 0.68 | 0.09 | -0.33 | 8.95 | 9.40 | 4.45 | -0.61 | 0.32 | -0.24 | 2.727 | 1.393 | 72.01 | 31.9 |
| 5.2 | 4.23 | 3.99 | 7.36 | 0.44 | 0.09 | -0.30 | 9.09 | 9.65 | 4.38 | -0.28 | 0.21 | -0.12 | 2.692 | 1.432 | 75.45 | 32.2 |
| 5.3 | 3.75 | 3.00 | 7.68 | 0.37 | 0.13 | -0.33 | 9.80 | 9.40 | 4.24 | -0.51 | 0.25 | -0.15 | 2.645 | 1.478 | 79.37 | 33.0 |
| 5.4 | 2.54 | 2.83 | 8.30 | 0.61 | 0.09 | -0.32 | 10.03 | 8.57 | 4.65 | -0.32 | 0.23 | -0.18 | 2.603 | 1.489 | 81.48 | 33.5 |
| 5.5 | 1.69 | 3.54 | 8.40 | 0.35 | 0.22 | -0.23 | 9.41 | 8.73 | 5.74 | -0.04 | 0.24 | -0.25 | 2.618 | 1.521 | 84.76 | 33.9 |
| 5.6 | 1.50 | 2.82 | 7.63 | 0.04 | 0.20 | -0.09 | 8.87 | 10.33 | 6.24 | -0.26 | 0.52 | -0.09 | 2.584 | 1.641 | 93.15 | 35.0 |
| 5.7 | 1.19 | 0.44 | 7.51 | 0.18 | -0.07 | -0.28 | 9.06 | 9.88 | 6.36 | -0.59 | 0.55 | 0.02 | 2.451 | 1.720 | 99.39 | 36.2 |
| 5.8 | -0.01 | -0.27 | 6.91 | 0.53 | -0.20 | -0.31 | 8.59 | 8.02 | 6.82 | -0.62 | 0.53 | -0.12 | 2.272 | 1.718 | 101.02 | 36.2 |
| 5.9 | -0.24 | 0.24 | 6.63 | 0.77 | -0.41 | -0.26 | 7.04 | 6.58 | 6.46 | -0.31 | 0.31 | -0.10 | 2.153 | 1.556 | 93.03 | 33.6 |
| 6.0 | 0.78 | 1.36 | 6.67 | 0.61 | -0.21 | -0.28 | 6.25 | 6.13 | 6.55 | 0.03 | 0.13 | -0.05 | 2.224 | 1.419 | 86.27 | 30.6 |
| 6.1 | 1.51 | 2.04 | 6.89 | 0.39 | -0.18 | -0.41 | 6.75 | 6.61 | 6.67 | 0.06 | 0.24 | -0.07 | 2.346 | 1.423 | 87.95 | 30.6 |
| 6.2 | 1.17 | 1.95 | 6.83 | 0.21 | -0.24 | -0.41 | 7.36 | 7.17 | 7.33 | 0.01 | 0.24 | -0.19 | 2.380 | 1.531 | 96.20 | 32.4 |
| 6.3 | 0.61 | 1.65 | 6.48 | 0.24 | -0.31 | -0.41 | 7.09 | 7.38 | 7.47 | -0.20 | 0.19 | -0.23 | 2.322 | 1.575 | 100.55 | 33.0 |
| 6.4 | 0.62 | 1.25 | 6.83 | 0.34 | -0.30 | -0.38 | 6.85 | 7.54 | 7.83 | -0.11 | 0.12 | -0.31 | 2.329 | 1.590 | 103.14 | 33.5 |
| 6.5 | 0.45 | 0.74 | 6.51 | 0.26 | -0.32 | -0.32 | 6.82 | 7.38 | 9.06 | -0.12 | 0.04 | -0.34 | 2.316 | 1.673 | 110.24 | 34.7 |
| 6.6 | 0.26 | 0.44 | 5.37 | 0.31 | -0.23 | -0.33 | 6.61 | 7.04 | 9.60 | -0.12 | -0.02 | -0.36 | 2.240 | 1.730 | 115.74 | 35.0 |
| 6.7 | 0.19 | 0.29 | 4.48 | 0.29 | -0.21 | -0.32 | 6.47 | 6.73 | 9.55 | -0.09 | 0.01 | -0.46 | 2.170 | 1.748 | 118.70 | 34.9 |
| 6.8 | -0.12 | 0.15 | 3.93 | 0.28 | -0.18 | -0.17 | 6.32 | 6.38 | 9.18 | -0.11 | -0.02 | -0.53 | 2.089 | 1.745 | 120.30 | 34.8 |
| 6.9 | -0.12 | 0.30 | 4.32 | 0.29 | -0.14 | -0.10 | 5.81 | 5.97 | 9.23 | -0.07 | -0.05 | -0.44 | 2.081 | 1.682 | 117.64 | 33.8 |
| 7.0 | -0.02 | 0.57 | 3.88 | 0.26 | -0.03 | -0.13 | 5.80 | 5.94 | 10.84 | -0.06 | 0.02 | -0.51 | 2.139 | 1.760 | 124.85 | 34.5 |
| 7.1 | -0.14 | 0.61 | 1.39 | 0.24 | -0.10 | 0.04 | 5.51 | 6.05 | 11.30 | -0.11 | 0.18 | -0.60 | 2.033 | 1.874 | 134.87 | 35.6 |
| 7.2 | 0.02 | 0.46 | 0.03 | 0.34 | -0.27 | 0.25 | 5.32 | 6.14 | 9.78 | -0.14 | 0.19 | -0.47 | 1.904 | 1.859 | 135.67 | 35.3 |
| 7.3 | 0.17 | 0.36 | -0.23 | 0.37 | -0.36 | 0.25 | 5.20 | 6.01 | 8.87 | -0.01 | 0.03 | -0.27 | 1.844 | 1.816 | 134.36 | 34.7 |
| 7.4 | 0.29 | 0.33 | -0.48 | 0.29 | -0.30 | 0.20 | 5.43 | 6.14 | 8.54 | 0.01 | -0.06 | -0.21 | 1.837 | 1.825 | 136.84 | 35.0 |
| 7.5 | -0.01 | -0.07 | -1.59 | 0.26 | -0.31 | 0.21 | 5.40 | 6.15 | 8.06 | 0.01 | -0.07 | -0.15 | 1.732 | 1.887 | 143.41 | 36.7 |
| 7.6 | 0.05 | -0.23 | -2.17 | 0.25 | -0.32 | 0.18 | 5.32 | 5.88 | 6.30 | -0.03 | -0.17 | -0.01 | 1.597 | 1.826 | 140.67 | 36.7 |
| 7.7 | -0.29 | -0.49 | -1.44 | 0.30 | -0.23 | 0.02 | 5.51 | 5.86 | 4.92 | -0.05 | -0.26 | 0.06 | 1.540 | 1.764 | 137.65 | 36.0 |
| 7.8 | -0.76 | -0.85 | -0.55 | 0.39 | -0.16 | -0.11 | 4.94 | 5.35 | 4.35 | 0.01 | -0.24 | -0.01 | 1.451 | 1.681 | 132.92 | 34.3 |
| 7.9 | -0.44 | -0.65 | 0.20 | 0.35 | -0.13 | -0.15 | 4.41 | 4.81 | 4.29 | 0.18 | -0.29 | -0.09 | 1.452 | 1.551 | 124.16 | 31.1 |
| 8.0 | -0.13 | -0.28 | 0.54 | 0.21 | -0.03 | -0.17 | 4.32 | 4.64 | 4.44 | 0.19 | -0.32 | -0.16 | 1.502 | 1.486 | 120.52 | 29.2 |
| 8.1 | 0.05 | -0.11 | 0.76 | 0.14 | 0.08 | -0.14 | 4.37 | 4.82 | 4.47 | 0.19 | -0.31 | -0.24 | 1.548 | 1.471 | 120.78 | 28.5 |
| 8.2 | 0.16 | -0.27 | 0.88 | 0.05 | 0.18 | -0.09 | 4.43 | 4.80 | 4.73 | 0.12 | -0.22 | -0.30 | 1.568 | 1.484 | 123.35 | 28.8 |
| 8.3 | 0.22 | -0.22 | 0.48 | 0.09 | 0.24 | 0.03 | 4.62 | 4.65 | 4.61 | 0.05 | -0.09 | -0.30 | 1.548 | 1.495 | 125.77 | 29.1 |
| 8.4 | -0.01 | -0.17 | 0.77 | 0.06 | 0.20 | 0.08 | 4.79 | 4.70 | 4.04 | 0.07 | 0.06 | -0.18 | 1.534 | 1.469 | 125.05 | 28.5 |
| 8.5 | -0.21 | -0.25 | 1.32 | 0.05 | 0.05 | -0.02 | 4.63 | 4.72 | 4.16 | 0.02 | 0.13 | -0.11 | 1.549 | 1.454 | 125.26 | 28.4 |
| 8.6 | -0.19 | -0.40 | 1.31 | -0.01 | -0.03 | -0.08 | 4.65 | 4.72 | 4.53 | 0.02 | 0.07 | -0.17 | 1.562 | 1.483 | 129.27 | 29.1 |
| 8.7 | -0.58 | -0.62 | 1.13 | -0.05 | -0.03 | -0.07 | 4.65 | 4.49 | 4.41 | -0.18 | 0.05 | -0.20 | 1.499 | 1.507 | 132.87 | 30.1 |
| 8.8 | -0.74 | -0.46 | 1.35 | 0.20 | -0.11 | -0.08 | 4.20 | 4.16 | 4.30 | -0.23 | 0.07 | -0.20 | 1.461 | 1.444 | 128.75 | 29.0 |
| 8.9 | -0.56 | -0.30 | 1.38 | 0.21 | -0.15 | -0.11 | 3.90 | 4.25 | 4.43 | -0.11 | -0.07 | -0.23 | 1.479 | 1.418 | 127.90 | 28.4 |
| 9.0 | -0.34 | -0.35 | 1.42 | 0.26 | -0.06 | -0.15 | 3.86 | 4.22 | 4.26 | -0.11 | -0.10 | -0.30 | 1.478 | 1.392 | 127.00 | 27.6 |
| 9.1 | -0.29 | -0.30 | 1.76 | 0.26 | -0.04 | -0.09 | 3.99 | 4.29 | 4.27 | -0.03 | -0.10 | -0.41 | 1.515 | 1.381 | 127.35 | 27.3 |
| 9.2 | -0.52 | -0.63 | 2.00 | 0.22 | -0.02 | 0.01 | 3.99 | 4.31 | 4.54 | -0.06 | -0.08 | -0.43 | 1.513 | 1.416 | 132.03 | 28.7 |
| 9.3 | -0.57 | -0.65 | 2.03 | 0.28 | -0.04 | 0.06 | 3.61 | 3.87 | 4.82 | -0.05 | -0.11 | -0.43 | 1.480 | 1.385 | 130.57 | 28.6 |
| 9.4 | -0.22 | -0.42 | 2.13 | 0.27 | -0.01 | 0.16 | 3.53 | 3.83 | 5.09 | -0.03 | -0.17 | -0.44 | 1.529 | 1.357 | 129.28 | 27.4 |
| 9.5 | -0.20 | -0.35 | 2.05 | 0.27 | 0.10 | 0.24 | 3.72 | 3.81 | 5.57 | -0.06 | -0.18 | -0.32 | 1.565 | 1.395 | 134.36 | 28.0 |
| 9.6 | -0.25 | -0.23 | 1.65 | 0.41 | 0.18 | 0.16 | 3.70 | 3.95 | 5.91 | -0.16 | -0.09 | -0.26 | 1.569 | 1.439 | 140.04 | 28.6 |
| 9.7 | -0.22 | -0.39 | 1.21 | 0.71 | 0.14 | 0.17 | 3.76 | 4.14 | 5.91 | 0.19 | 0.01 | -0.33 | 1.550 | 1.485 | 145.97 | 30.0 |
| 9.8 | -0.35 | -0.73 | 1.11 | 0.23 | 0.10 | 0.26 | 3.85 | 4.05 | 5.70 | 0.47 | 0.01 | -0.30 | 1.507 | 1.505 | 149.44 | 30.6 |
| 9.9 | -0.61 | -0.78 | 1.16 | 0.24 | 0.11 | 0.25 | 3.88 | 3.77 | 5.86 | 0.11 | 0.04 | -0.21 | 1.487 | 1.513 | 151.83 | 31.2 |
| 10.0 | -0.94 | -0.74 | 1.11 | 0.34 | 0.05 | 0.21 | 3.58 | 3.59 | 6.02 | 0.38 | 0.06 | -0.21 | 1.451 | 1.515 | 153.59 | 32.1 |
| 10.1 | -0.87 | -0.57 | 0.98 | 0.09 | 0.06 | 0.23 | 3.03 | 3.49 | 6.48 | 0.37 | 0.00 | -0.22 | 1.447 | 1.498 | 153.30 | 31.5 |
| 10.2 | -0.43 | -0.53 | 0.44 | 0.04 | 0.13 | 0.21 | 2.84 | 3.62 | 6.92 | 0.28 | 0.03 | -0.19 | 1.465 | 1.522 | 157.36 | 30.7 |
| 10.3 | -0.12 | -0.58 | -0.42 | 0.03 | 0.13 | 0.22 | 2.99 | 3.65 | 7.02 | 0.22 | 0.13 | -0.22 | 1.449 | 1.571 | 164.05 | 31.0 |
| 10.4 | -0.09 | -0.76 | -1.19 | 0.06 | 0.08 | 0.23 | 3.28 | 3.68 | 6.71 | 0.18 | 0.20 | -0.22 | 1.402 | 1.627 | 171.45 | 32.6 |
| 10.5 | -0.33 | -0.90 | -1.79 | 0.08 | -0.02 | 0.31 | 3.26 | 3.55 | 6.01 | 0.24 | 0.23 | -0.27 | 1.301 | 1.643 | 174.87 | 34.0 |
| 10.6 | -0.15 | -1.02 | -1.75 | -0.02 | -0.12 | 0.43 | 3.04 | 3.33 | 5.19 | 0.25 | 0.19 | -0.15 | 1.225 | 1.573 | 168.96 | 33.1 |
| 10.7 | 0.11 | -0.88 | -1.37 | -0.05 | -0.16 | 0.35 | 3.41 | 3.11 | 4.95 | 0.14 | 0.11 | 0.00 | 1.261 | 1.517 | 164.52 | 31.7 |
| 10.8 | -0.36 | -0.85 | -1.40 | 0.01 | -0.15 | 0.24 | 3.76 | 3.14 | 5.00 | 0.16 | 0.07 | -0.02 | 1.263 | 1.570 | 171.85 | 33.2 |
| 10.9 | -0.74 | -0.86 | -1.54 | -0.06 | -0.14 | 0.26 | 3.35 | 2.93 | 4.84 | 0.13 | 0.04 | -0.10 | 1.185 | 1.565 | 172.84 | 34.0 |
| 11.0 | -0.49 | -0.64 | -1.58 | 0.00 | -0.16 | 0.35 | 3.06 | 2.88 | 4.61 | 0.06 | 0.05 | -0.05 | 1.167 | 1.506 | 167.87 | 32.3 |
| 11.1 | -0.32 | -0.54 | -1.53 | 0.04 | -0.21 | 0.29 | 3.21 | 2.96 | 4.48 | 0.10 | -0.03 | 0.07 | 1.192 | 1.489 | 167.55 | 31.6 |
| 11.2 | -0.39 | -0.49 | -1.59 | 0.05 | -0.13 | 0.19 | 3.37 | 3.11 | 4.52 | 0.11 | -0.12 | 0.05 | 1.211 | 1.514 | 171.84 | 32.1 |
| 11.3 | -0.61 | -0.71 | -1.87 | 0.05 | -0.05 | 0.17 | 3.48 | 3.29 | 4.35 | 0.18 | -0.09 | 0.02 | 1.182 | 1.568 | 179.64 | 34.2 |
| 11.4 | -0.90 | -0.98 | -1.89 | -0.06 | -0.02 | 0.16 | 3.33 | 3.12 | 4.04 | 0.19 | -0.06 | -0.02 | 1.109 | 1.577 | 182.19 | 35.7 |
| 11.5 | -0.92 | -1.00 | -1.86 | -0.08 | -0.02 | 0.20 | 3.11 | 2.88 | 3.90 | 0.09 | -0.01 | -0.06 | 1.065 | 1.548 | 180.40 | 35.7 |
| 11.6 | -0.98 | -0.89 | -1.93 | -0.03 | -0.06 | 0.24 | 3.05 | 2.78 | 3.75 | 0.08 | 0.01 | -0.03 | 1.042 | 1.533 | 180.19 | 35.7 |
| 11.7 | -1.11 | -0.94 | -1.92 | -0.04 | -0.10 | 0.23 | 2.81 | 2.78 | 3.55 | 0.10 | -0.01 | -0.01 | 1.000 | 1.524 | 180.72 | 36.4 |
| 11.8 | -0.93 | -0.92 | -1.92 | -0.07 | -0.11 | 0.24 | 2.49 | 2.63 | 3.42 | 0.07 | -0.07 | 0.02 | 0.963 | 1.477 | 176.67 | 35.7 |
| 11.9 | -0.64 | -0.85 | -1.92 | -0.06 | -0.06 | 0.23 | 2.54 | 2.60 | 3.24 | 0.01 | -0.09 | 0.04 | 0.969 | 1.441 | 173.81 | 34.4 |
| 12.0 | -0.62 | -0.84 | -1.82 | 0.02 | -0.05 | 0.21 | 2.74 | 2.57 | 3.07 | 0.02 | -0.07 | 0.05 | 0.976 | 1.431 | 174.07 | 34.2 |
| 12.1 | -0.78 | -0.82 | -1.77 | 0.02 | -0.05 | 0.19 | 2.77 | 2.50 | 3.09 | 0.07 | -0.08 | 0.04 | 0.970 | 1.437 | 176.22 | 34.5 |
| 12.2 | -0.87 | -0.71 | -1.95 | 0.00 | -0.03 | 0.22 | 2.64 | 2.51 | 2.99 | 0.09 | -0.08 | 0.05 | 0.944 | 1.438 | 177.81 | 35.1 |
| 12.3 | -0.84 | -0.78 | -1.90 | -0.06 | -0.03 | 0.20 | 2.57 | 2.64 | 2.65 | 0.09 | -0.07 | 0.10 | 0.922 | 1.422 | 177.24 | 35.5 |
| 12.5 | -0.84 | -0.83 | -1.74 | -0.02 | -0.02 | 0.16 | 2.43 | 2.52 | 2.57 | -0.01 | -0.09 | 0.10 | 0.900 | 1.394 | 176.65 | 35.2 |
| 13.0 | -0.91 | -0.90 | -1.42 | 0.01 | 0.03 | 0.11 | 2.30 | 2.18 | 2.09 | 0.01 | -0.05 | 0.10 | 0.826 | 1.326 | 174.77 | 35.3 |
| 13.5 | -1.07 | -1.07 | -1.34 | 0.07 | 0.06 | 0.09 | 2.09 | 1.88 | 1.82 | 0.10 | -0.05 | 0.12 | 0.739 | 1.306 | 178.71 | 37.7 |
| 14.0 | -0.86 | -0.86 | -1.08 | 0.00 | 0.06 | 0.05 | 1.65 | 1.57 | 1.61 | 0.06 | -0.02 | 0.10 | 0.682 | 1.182 | 167.71 | 35.5 |
| 14.5 | -0.81 | -0.76 | -0.95 | 0.00 | 0.02 | 0.04 | 1.48 | 1.60 | 1.52 | 0.05 | 0.00 | 0.09 | 0.673 | 1.138 | 167.27 | 34.4 |
| 15.0 | -0.76 | -0.84 | -0.88 | -0.03 | 0.02 | 0.04 | 1.34 | 1.40 | 1.45 | 0.01 | 0.00 | 0.11 | 0.631 | 1.107 | 168.36 | 35.1 |
| 15.5 | -0.86 | -0.76 | -1.00 | -0.03 | 0.03 | -0.03 | 1.17 | 1.12 | 1.25 | 0.03 | 0.01 | 0.08 | 0.546 | 1.082 | 169.95 | 38.6 |
| 16.0 | -0.64 | -0.66 | -0.91 | -0.03 | 0.01 | -0.02 | 0.99 | 0.95 | 1.05 | 0.02 | -0.01 | 0.06 | 0.500 | 0.994 | 161.20 | 38.1 |
| 16.5 | -0.62 | -0.63 | -0.80 | -0.01 | 0.01 | -0.02 | 0.93 | 0.91 | 0.85 | 0.00 | 0.01 | 0.04 | 0.472 | 0.951 | 158.97 | 38.5 |
| 17.0 | -0.46 | -0.45 | -0.64 | -0.02 | 0.01 | -0.02 | 0.80 | 0.76 | 0.69 | 0.02 | 0.02 | 0.04 | 0.445 | 0.846 | 145.70 | 36.6 |
| 17.5 | -0.47 | -0.43 | -0.49 | 0.00 | 0.01 | -0.02 | 0.85 | 0.84 | 0.62 | -0.01 | 0.01 | 0.03 | 0.467 | 0.826 | 146.44 | 34.6 |
| 18.0 | -0.41 | -0.44 | -0.40 | -0.01 | -0.01 | -0.01 | 0.66 | 0.70 | 0.63 | -0.01 | 0.00 | 0.04 | 0.427 | 0.774 | 141.28 | 35.2 |
| 18.5 | -0.31 | -0.31 | -0.33 | 0.00 | 0.00 | -0.02 | 0.58 | 0.55 | 0.53 | 0.01 | 0.00 | 0.01 | 0.401 | 0.691 | 129.58 | 34.3 |
| 19.0 | -0.25 | -0.24 | -0.27 | 0.00 | 0.00 | 0.00 | 0.54 | 0.52 | 0.47 | 0.01 | 0.00 | 0.02 | 0.399 | 0.640 | 123.32 | 32.7 |
| 19.5 | -0.21 | -0.19 | -0.21 | 0.00 | -0.01 | -0.01 | 0.46 | 0.47 | 0.42 | 0.01 | -0.01 | 0.02 | 0.382 | 0.590 | 116.57 | 32.4 |
| 20.0 | -0.14 | -0.16 | -0.14 | 0.00 | 0.00 | -0.02 | 0.42 | 0.43 | 0.37 | 0.01 | 0.00 | 0.02 | 0.380 | 0.537 | 108.92 | 30.7 |
| 20.5 | -0.08 | -0.11 | -0.07 | -0.01 | 0.00 | -0.01 | 0.38 | 0.35 | 0.34 | 0.01 | 0.00 | 0.01 | 0.374 | 0.476 | 98.92 | 29.2 |
| 21.0 | -0.03 | -0.02 | -0.01 | 0.00 | 0.00 | -0.01 | 0.33 | 0.30 | 0.30 | 0.00 | 0.00 | 0.01 | 0.383 | 0.410 | 87.16 | 26.4 |
| 21.5 | 0.02 | 0.03 | 0.04 | -0.01 | 0.00 | 0.00 | 0.28 | 0.28 | 0.28 | 0.01 | 0.00 | 0.01 | 0.394 | 0.356 | 77.60 | 23.9 |
| 22.0 | 0.08 | 0.08 | 0.08 | 0.00 | 0.00 | -0.01 | 0.25 | 0.25 | 0.26 | 0.00 | 0.00 | 0.01 | 0.418 | 0.305 | 67.92 | 20.5 |
| 22.5 | 0.14 | 0.13 | 0.13 | 0.00 | 0.00 | -0.01 | 0.23 | 0.23 | 0.24 | 0.00 | 0.00 | 0.01 | 0.448 | 0.261 | 59.45 | 17.2 |
| 23.0 | 0.16 | 0.18 | 0.17 | 0.00 | 0.00 | -0.01 | 0.22 | 0.22 | 0.21 | 0.00 | 0.00 | 0.01 | 0.472 | 0.230 | 53.67 | 15.0 |
| 23.5 | 0.21 | 0.22 | 0.21 | -0.01 | 0.00 | -0.01 | 0.20 | 0.21 | 0.20 | 0.00 | 0.00 | 0.01 | 0.502 | 0.202 | 48.11 | 12.6 |
| 24.0 | 0.25 | 0.24 | 0.24 | 0.00 | 0.00 | -0.01 | 0.20 | 0.19 | 0.19 | 0.00 | 0.00 | 0.00 | 0.526 | 0.184 | 44.78 | 11.0 |

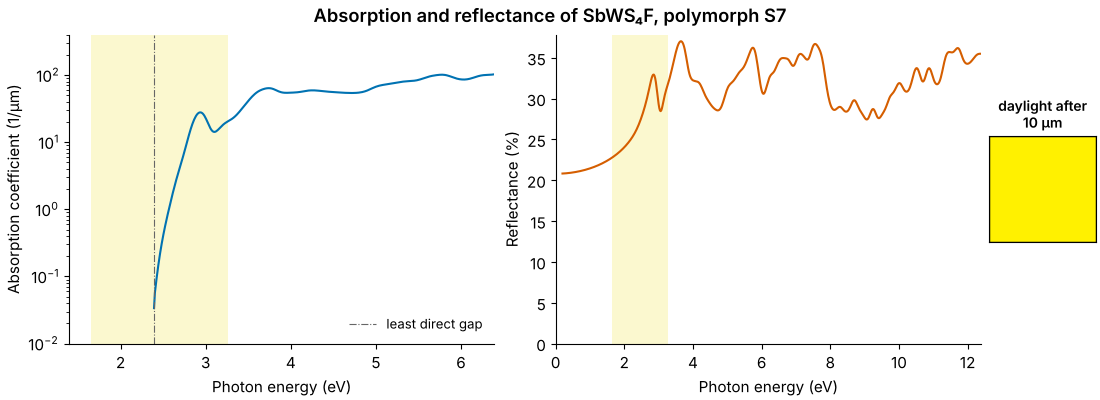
The absorption coefficient of the mean permittivity (left), and the reflectance face on as a mean over polarisations, smoothed by 0.05 eV (middle), moved up by 0.51 eV to HSE06's gap. Yellow marks the visible range. The square is the colour of daylight after 10 µm of the crystal, with no loss to reflection.

Daylight that has passed 10 µm of the crystal has the CIELAB coordinates L* 95, a* -11, b* 136, which is yellow. With no shift it has L* 16, a* 55, b* 27, which is dark red. Daylight and the eye are the CIE's standards, D65 and the observer of 1931.

These are the most prominent peaks of the mean ε₂ between bands below 12 eV, after smoothing by 0.1 eV. The shares are those of the transitions within 0.25 eV of each, by the shells on which they start and end.

| Energy (eV) | ε₂ | Largest shares |
| --- | --- | --- |
| 2.94 | 4.78 | S p → W d 26%, W d → W d 12% and S p → Sb p 12% |
| 3.66 | 10.18 | W d → W d 23%, S p → W d 22% and W d → S p 9% |
| 5.62 | 8.27 | S p → W d 25%, W d → W d 13% and S p → S p 11% |
| 6.56 | 7.67 | S p → W d 22%, W d → W d 12% and S p → S p 10% |

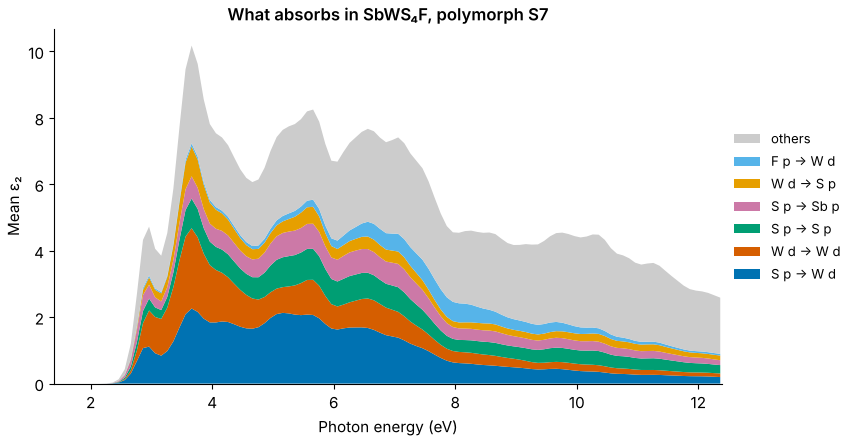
The mean ε₂, moved up by 0.51 eV to HSE06's gap, smoothed by 0.1 eV and split by the shells on which its transitions start and end. The shares are those at the coarser mesh's points, by the states' weights in the atoms' spheres.

#### Energy loss and films

A fast electron loses energy in proportion to −Im(1/ε), which peaks at a plasmon, where ε₁ passes through zero. A peak at which ε₁ stays far from zero comes from transitions between bands, and the main plasmon can lie above the range shown. Local fields, which are left out, move such peaks, and transitions above 30 eV count here only by their static part.

A free-standing film of thickness d passes the share |(1 − r²) e^(iδ) / (1 − r² e^(2iδ))|² of the light, with r = (√ε − 1)/(√ε + 1) and δ = 2π √ε d/λ. The table gives it in %, for the mean permittivity.

| Wavelength (nm) | 50 nm | 200 nm | 1000 nm |
| --- | --- | --- | --- |
| 193 | 0.4 | 0.0 | 0.0 |
| 248 | 2.1 | 0.0 | 0.0 |
| 355 | 6.3 | 0.0 | 0.0 |
| 405 | 26.6 | 2.4 | 0.0 |
| 486 | 37.5 | 39.6 | 20.6 |
| 589 | 36.2 | 98.4 | 72.7 |
| 656 | 38.5 | 59.0 | 80.3 |
| 1064 | 56.8 | 98.1 | 69.3 |
| 1550 | 72.5 | 52.7 | 42.0 |
| 2500 | 86.9 | 43.5 | 75.9 |

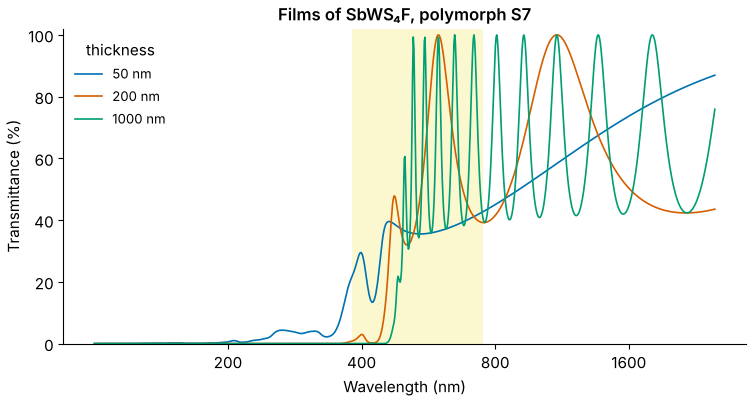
The transmittance of free-standing films of fine grains, with their interference fringes, moved up by 0.51 eV to HSE06's gap. Yellow marks the visible range.

#### Refractive index

Under the gap the principal indices are the roots of the tensor's eigenvalues, and the birefringence is the greatest less the least. The lattice's part, which lowers the index in the infrared, is left out.

| Wavelength (nm) | Least | Middle | Greatest | Mean | Birefringence |
| --- | --- | --- | --- | --- | --- |
| 589 | 2.546 | 3.134 | 3.243 | 2.974 | 0.697 |
| 656 | 2.508 | 3.041 | 3.142 | 2.897 | 0.634 |
| 1064 | 2.433 | 2.865 | 2.953 | 2.750 | 0.520 |
| 1550 | 2.412 | 2.820 | 2.905 | 2.712 | 0.493 |
| 2500 | 2.401 | 2.797 | 2.880 | 2.693 | 0.479 |
| 5000 | 2.396 | 2.787 | 2.869 | 2.684 | 0.473 |

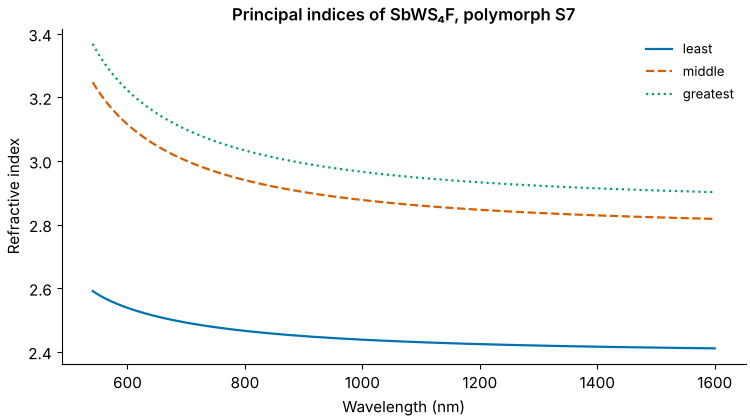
The three principal refractive indices where the crystal doesn't absorb by direct transitions, moved up by 0.51 eV to HSE06's gap. The lattice's part is left out.

Up to 1.79 eV the mean permittivity fits Sellmeier's form n² = 3.7758 + 3.4549 λ²/(λ² − 0.11340), with λ in µm, and misses by 4.8e-04 as a root mean square. From it come the group index, n − λ dn/dλ, and the dispersion of the group velocity, λ³/(2πc²) d²n/dλ². The lattice's part, which turns the dispersion negative in the infrared, is left out.

| Wavelength (nm) | Index | Group index | Dispersion (fs²/mm) |
| --- | --- | --- | --- |
| 1064 | 2.760 | 2.914 | 989 |
| 1550 | 2.721 | 2.787 | 575 |
| 2500 | 2.701 | 2.725 | 327 |

#### Excitons

The gap is indirect, so this is the exciton between the two band edges, and not the one that light makes directly. The band structure's run gave the edges' curvatures along x, y and z, as inverse masses in units of the free electron's: 0.976, 0.588, 0.010 for holes and 3.178, 3.244, 0.005 for electrons. Their means are 0.525 and 2.142, so the reduced mass is μ = 1/(0.525 + 2.142) = 0.375. With the electronic permittivity ε = 7.23, the hydrogen model binds an exciton by 13.606 eV × μ/ε² = 98 meV, at a radius of 0.529 Å × ε/μ = 10.2 Å. The model leaves out the masses' anisotropy, and the lattice's own screening, which would lower the binding. kT at 300 K is 25.9 meV.

#### As a solar absorber

A film of thickness d with a mirror behind it absorbs the share 1 − exp(−2αd) of each energy in the standard spectrum AM1.5G (ASTM G173, 1000 W/m²), which gives its short-circuit current J. Its dark current is taken as the emission of a perfect absorber with its gap of 2.2975 eV, without spin–orbit coupling, at 300 K: J₀ = 2πq (kT)³ (x² + 2x + 2) exp(−x)/(h³c²) = 5.60e-33 mA/cm², with q the electron's charge and x the gap over kT. So a weak edge lowers the current, and isn't allowed to raise the open-circuit voltage, V = kT ln(J/J₀ + 1)/q. The efficiency is the greatest power on the diode's curve, J × V × the fill factor, over the sunlight's. All the sunlight above the gap would give 9.0 mA/cm² and 16.5%, which is Shockley and Queisser's limit. Defects, reflection and transport are left out.

| Thickness (nm) | J (mA/cm²) | Share of the light above the gap (%) | V (V) | Fill factor | Efficiency (%) |
| --- | --- | --- | --- | --- | --- |
| 50 | 3.56 | 40 | 1.953 | 0.930 | 6.5 |
| 100 | 4.37 | 49 | 1.958 | 0.930 | 8.0 |
| 200 | 5.02 | 56 | 1.962 | 0.931 | 9.2 |
| 500 | 5.80 | 64 | 1.965 | 0.931 | 10.6 |
| 1000 | 6.32 | 70 | 1.968 | 0.931 | 11.6 |
| 2000 | 6.77 | 75 | 1.969 | 0.931 | 12.4 |
| 5000 | 7.22 | 80 | 1.971 | 0.931 | 13.2 |

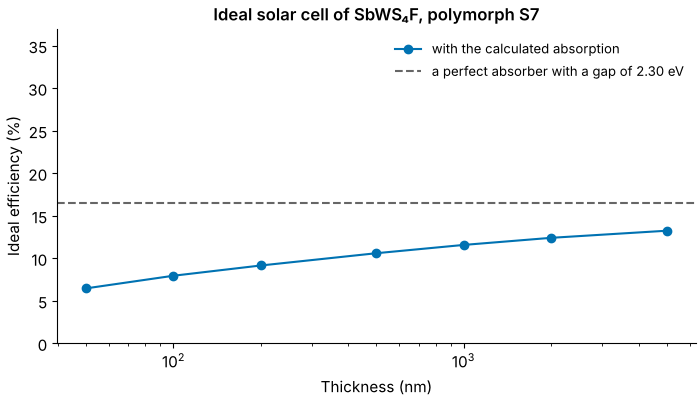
An ideal solar cell's efficiency against the film's thickness, with two passes of the light and a perfect absorber's dark current.

#### Error bars

Each value was found again from the coarser mesh's spectrum, and with the gap raised by its own error bar. Its error bar is the root of the sum of the two changes' squares. That covers the sampling of the Brillouin zone alone. The last column has each value with r²SCAN+rVV10's own gap, and so shows how much it hangs on the functional. Neither covers excitons, local fields or the lattice's motion.

|  | Finer mesh | Coarser mesh | Gap raised by its error bar | ± | With no shift |
| --- | --- | --- | --- | --- | --- |
| Mean electronic permittivity after the shift | 7.230 | 7.232 | 7.215 | 0.016 | 7.901 |
| Least principal permittivity | 5.734 | 5.722 | 5.724 | 0.015 | 6.133 |
| Greatest principal permittivity | 8.209 | 8.286 | 8.190 | 0.079 | 9.052 |
| Mean index at 589 nm | 2.9742 | 2.9637 | 2.9674 | 0.0125 | – |
| Birefringence at 589 nm without local fields | 0.6972 | 0.7183 | 0.6922 | 0.0216 | – |
| Energy at which absorption first reaches 1 per µm (eV) | 2.567 | 2.591 | 2.581 | 0.027 | 2.076 |
| Absorption 0.5 eV above the least direct gap (1/µm) | 25.37 | 5.57 | 25.53 | 19.80 | 20.82 |
| Absorption 1 eV above the least direct gap (1/µm) | 28.12 | 50.75 | 28.23 | 22.63 | 23.65 |
| Ideal solar efficiency of a 500 nm film (%) | 10.60 | 9.82 | 10.39 | 0.81 | 18.67 |
| Ideal solar efficiency of a 2 µm film (%) | 12.41 | 11.05 | 12.17 | 1.38 | 21.25 |
| Solar limit of a perfect absorber with the same gap (%) | 16.55 | 16.55 | 16.27 | 0.28 | 27.41 |
| Reflectance at 589 nm (%) | 24.53 | 24.40 | 24.45 | 0.16 | 29.72 |

The error bar of HSE06's gaps is the 0.0133 eV between its two meshes, and covers the mesh alone.

#### Limits

The least gap is 0.10 eV under the least direct one, and absorption between the two, which needs a phonon, is left out.

HSE06's own direct gap is as low as 2.30 eV at its few points, so the single shift's 2.39 eV is too high.

The shift rests on HSE06. Another hybrid can give another gap, which the error bars don't cover.

Local fields differ between the axes, so they can change the birefringence by far more than its error bar here. A self-consistent response to a field includes them, and this spectrum doesn't.

Gaussians at a few k-points give the absorption just above the edge as separate bumps, and what they spill under the least direct gap is cut from ε₂ but kept in ε₁. So the onset and any thin film's efficiency are rough.

Not in the ±: the shift is matched to the least gap, but HSE06 widens the least direct gap by less than it does that one. HSE06's own least direct gap at its few points is 2.30 eV, against 2.39 after the shift. So the spectrum probably starts about 4% too high, and the values with the shift matched to the direct gap are the likelier for the onset, colour and any solar efficiency.

VASP, HSE06's levels at its least direct gap (eV).

```
 k-point     1 :       0.0000    0.0000    0.0000
  band No.  band energies     occupation
    179       3.5594      2.00000
    180       3.6080      2.00000
    181       5.9055      0.00000
    182       5.9099      0.00000
gap: 5.9055 − 3.6080 = 2.297
```

With the shift matched to that direct gap (the other values and the pictures keep the first shift).





Further known sources of error: a numerical error that none of the above covers; the limited number of empty bands.

## Carrier masses of SbWS4F (S7)

The bands are VASP's, in r²SCAN, with a Hubbard U where the polymorph has one.

The values are those of state S7, which stands for the polymorph.

### The bands

The cell, in Å, is the one relaxed in r²SCAN+rVV10, with 42 atoms. Tensors below are in its Cartesian frame, directions in square brackets are the nearest short multiples of its vectors, within 8°, and k-points are fractions of its reciprocal vectors.

```
    5.5036     0.0012     0.0050
    0.0956     9.4467    -0.0027
    2.1853     1.1003    17.7557
```

The density was found in r²SCAN without spin–orbit coupling, in VASP, with plane waves to 500 eV on a 5×3×2 mesh. rVV10, which serves the forces, is left out.

VASP printed these iterations, with the energy, its change and the residuals:

```
       N       E                     dE             d eps       ncg     rms          rms(c)
DAV:   1    -0.723138006593E+03   -0.72314E+03   -0.10725E+01 11272   0.172E+01    0.708E+01
DAV:   2    -0.723098396534E+03    0.39610E-01   -0.13781E+00 13368   0.983E+00    0.452E+01
DAV:   3    -0.723128763273E+03   -0.30367E-01   -0.66408E-01 13416   0.997E+00    0.307E+00
DAV:   4    -0.723102602879E+03    0.26160E-01   -0.23187E-01 13520   0.395E+00    0.942E-01
DAV:   5    -0.723097671078E+03    0.49318E-02   -0.93513E-02 13256   0.199E+00    0.508E-01
DAV:   6    -0.723097316338E+03    0.35474E-03   -0.11786E-02 12368   0.460E-01    0.311E-01
DAV:   7    -0.723097346974E+03   -0.30636E-04   -0.18204E-03 11088   0.317E-01    0.144E-01
DAV:   8    -0.723097292548E+03    0.54426E-04   -0.37815E-04  6184   0.168E-01    0.611E-02
DAV:   9    -0.723097293997E+03   -0.14489E-05   -0.15711E-04  5640   0.198E-01    0.368E-02
DAV:  10    -0.723097285042E+03    0.89551E-05   -0.10509E-04  5504   0.128E-01    0.150E-02
DAV:  11    -0.723097289231E+03   -0.41888E-05   -0.96060E-05  5504   0.173E-01    0.742E-03
DAV:  12    -0.723097300610E+03   -0.11379E-04   -0.77777E-05  5504   0.124E-01    0.524E-03
DAV:  13    -0.723097310220E+03   -0.96101E-05   -0.68986E-05  5504   0.143E-01    0.493E-03
DAV:  14    -0.723097317256E+03   -0.70364E-05   -0.57558E-05  5504   0.110E-01
   1 F= -.72309732E+03 E0= -.72309732E+03  d E =-.182426E-13
```

Transport needs the bands' slopes within a few kT of each edge, which a uniform mesh smooths over where a valley is narrow. So the levels were found on an 8×6×4 mesh, and its spacing was then halved, up to three times, wherever a band bends sharply near an edge. That gave 126 distinct k-points, 100 of them on the uniform mesh. 14 valence and 17 conduction bands come within 1.2 eV of the edges, and BoltzTraP2 fitted each by a Fourier series that reaches 131 Å in real space. The density, the levels and the fit took 6894 s on 16 CPUs (AMD EPYC).

These are the levels in eV that VASP returned at those k-points, beginning with the nearest to either edge. V1 is the highest valence level and C1 the lowest conduction level.

| k | V3 | V2 | V1 | C1 | C2 | C3 |
| --- | --- | --- | --- | --- | --- | --- |
| (0.5, 0, 0.5) | 3.3765 | 3.6711 | 3.9572 | 6.0645 | 6.1028 | 6.1762 |
| (0, 0, 0.5) | 3.7489 | 3.7731 | 3.8843 | 5.7497 | 5.7528 | 5.8439 |
| (0, 0, 0.125) | 3.7493 | 3.7734 | 3.8706 | 5.7497 | 5.7529 | 5.8411 |
| (0, 0, 0) | 3.7494 | 3.7736 | 3.8680 | 5.7499 | 5.7538 | 5.8407 |
| (0, 0, 0.375) | 3.7489 | 3.7731 | 3.8821 | 5.7499 | 5.7528 | 5.8434 |
| (0.5, 0, 0.25) | 3.3806 | 3.6681 | 3.9569 | 6.0721 | 6.1027 | 6.1600 |
| (0, 0, 0.25) | 3.7491 | 3.7732 | 3.8765 | 5.7501 | 5.7529 | 5.8426 |
| (0.5, 0, 0) | 3.3848 | 3.6651 | 3.9565 | 6.0809 | 6.1020 | 6.1517 |
| (0, 0.5, 0) | 3.5651 | 3.6284 | 3.9392 | 6.1158 | 6.1828 | 6.3227 |
| (0, 0.5, 0.25) | 3.5768 | 3.6250 | 3.9386 | 6.1033 | 6.2213 | 6.3122 |
| (0, 0.5, 0.5) | 3.5876 | 3.6213 | 3.9381 | 6.0967 | 6.2581 | 6.3084 |
| (0.5, 0.167, 0.25) | 3.3938 | 3.6921 | 3.9335 | 6.0167 | 6.0698 | 6.1306 |
| (0.5, 0.167, 0.5) | 3.3927 | 3.6915 | 3.9335 | 6.0089 | 6.0635 | 6.1257 |
| (0.5, 0.167, 0) | 3.3966 | 3.6887 | 3.9332 | 6.0348 | 6.0648 | 6.1151 |
| (0.5, 0.167, −0.25) | 3.3956 | 3.6881 | 3.9332 | 6.0295 | 6.0535 | 6.1126 |
| (0, 0.083, 0.5) | 3.7352 | 3.7603 | 3.8794 | 5.7813 | 5.7965 | 5.8596 |
| (0, 0.083, 0) | 3.7308 | 3.7625 | 3.8656 | 5.7814 | 5.7967 | 5.8572 |
| (0, 0.083, 0.25) | 3.7391 | 3.7525 | 3.8759 | 5.7816 | 5.7964 | 5.8613 |
| (0, 0.083, −0.125) | 3.7285 | 3.7671 | 3.8650 | 5.7817 | 5.7964 | 5.8555 |
| (0, 0.083, 0.125) | 3.7351 | 3.7564 | 3.8702 | 5.7818 | 5.7962 | 5.8595 |
| (0, 0.083, −0.375) | 3.7317 | 3.7654 | 3.8752 | 5.7819 | 5.7969 | 5.8573 |
| (0, 0.083, 0.375) | 3.7386 | 3.7546 | 3.8796 | 5.7822 | 5.7968 | 5.8610 |
| (0, 0.083, −0.25) | 3.7291 | 3.7681 | 3.8692 | 5.7826 | 5.7976 | 5.8555 |
| (0.062, 0, 0.25) | 3.7244 | 3.7375 | 3.8629 | 5.8012 | 5.8222 | 5.8637 |
| (0.062, 0, −0.25) | 3.7089 | 3.7474 | 3.8712 | 5.8012 | 5.8222 | 5.8694 |
| (0.062, 0, −0.125) | 3.7113 | 3.7481 | 3.8650 | 5.8012 | 5.8220 | 5.8677 |
| (0.062, 0, 0) | 3.7154 | 3.7467 | 3.8597 | 5.8013 | 5.8221 | 5.8653 |
| (0, 0.333, 0) | 3.5273 | 3.7424 | 3.9055 | 6.0384 | 6.1276 | 6.1725 |
| (0.062, 0, 0.125) | 3.7206 | 3.7427 | 3.8588 | 5.8014 | 5.8221 | 5.8637 |
| (0.062, 0, 0.5) | 3.7134 | 3.7419 | 3.8741 | 5.8014 | 5.8222 | 5.8681 |
| (0.062, 0, −0.375) | 3.7091 | 3.7453 | 3.8749 | 5.8014 | 5.8222 | 5.8696 |
| (0.062, 0, 0.375) | 3.7206 | 3.7380 | 3.8693 | 5.8015 | 5.8228 | 5.8656 |
| (0, 0.333, 0.25) | 3.5246 | 3.7516 | 3.9044 | 6.0498 | 6.1404 | 6.1711 |
| (0.5, 0.333, 0) | 3.4452 | 3.7240 | 3.9028 | 5.9350 | 5.9631 | 5.9955 |
| (0, 0.333, −0.25) | 3.5279 | 3.7521 | 3.9017 | 6.0121 | 6.1512 | 6.1762 |
| (0.5, 0.333, 0.25) | 3.4448 | 3.7266 | 3.9015 | 5.9163 | 5.9623 | 6.0032 |
| (0.5, 0.333, −0.25) | 3.4466 | 3.7241 | 3.9008 | 5.9301 | 5.9601 | 5.9887 |
| (0, 0.333, 0.5) | 3.5254 | 3.7612 | 3.9003 | 6.0218 | 6.1627 | 6.1770 |
| (0.5, 0.333, 0.5) | 3.4461 | 3.7267 | 3.8995 | 5.9097 | 5.9608 | 5.9967 |
| (0.5, 0.5, 0) | 3.4651 | 3.7346 | 3.8973 | 5.8941 | 5.9144 | 5.9289 |
| (0.5, 0.5, 0.25) | 3.4660 | 3.7377 | 3.8936 | 5.8805 | 5.9157 | 5.9288 |
| (0.125, 0.5, 0) | 3.5048 | 3.6026 | 3.8926 | 6.1489 | 6.2131 | 6.3407 |
| (0.125, 0.5, 0.25) | 3.5168 | 3.6000 | 3.8922 | 6.1329 | 6.2303 | 6.3322 |
| (0.125, 0.5, −0.25) | 3.5161 | 3.6067 | 3.8920 | 6.1415 | 6.2473 | 6.3379 |
| (0.125, 0.5, 0.5) | 3.5250 | 3.6047 | 3.8915 | 6.1297 | 6.2630 | 6.3261 |
| (0.5, 0.5, 0.5) | 3.4668 | 3.7410 | 3.8898 | 5.8688 | 5.9167 | 5.9288 |
| (0.375, 0, 0.5) | 3.4264 | 3.7081 | 3.8858 | 5.9980 | 6.1586 | 6.2391 |
| (0.375, 0, −0.25) | 3.4247 | 3.7060 | 3.8856 | 5.9955 | 6.1640 | 6.2414 |
| (0.375, 0, 0.25) | 3.4191 | 3.7094 | 3.8852 | 5.9926 | 6.1784 | 6.2336 |
| (0.375, 0, 0) | 3.4167 | 3.7073 | 3.8849 | 5.9911 | 6.1838 | 6.2362 |
| (0.125, −0.333, 0) | 3.5461 | 3.7034 | 3.8819 | 6.0930 | 6.1886 | 6.2351 |
| (0.125, −0.333, 0.25) | 3.5506 | 3.7079 | 3.8788 | 6.0530 | 6.2030 | 6.2499 |
| (0.062, 0.083, −0.375) | 3.6936 | 3.7462 | 3.8655 | 5.8286 | 5.8577 | 5.8848 |
| (0.062, 0.083, 0.125) | 3.7002 | 3.7420 | 3.8534 | 5.8288 | 5.8578 | 5.8823 |
| (0.125, −0.333, −0.25) | 3.5326 | 3.7234 | 3.8780 | 6.0911 | 6.2189 | 6.2374 |
| (0.062, 0.083, 0.375) | 3.7053 | 3.7344 | 3.8643 | 5.8289 | 5.8578 | 5.8844 |
| (0.062, 0.083, 0.5) | 3.6996 | 3.7397 | 3.8671 | 5.8290 | 5.8582 | 5.8851 |
| (0.062, 0.083, 0.25) | 3.7055 | 3.7352 | 3.8588 | 5.8292 | 5.8581 | 5.8835 |
| (0.062, 0.083, 0) | 3.6942 | 3.7489 | 3.8514 | 5.8293 | 5.8583 | 5.8820 |
| (0.062, 0.083, −0.25) | 3.6900 | 3.7509 | 3.8603 | 5.8293 | 5.8585 | 5.8840 |
| (0.062, 0.083, −0.125) | 3.6903 | 3.7521 | 3.8543 | 5.8298 | 5.8586 | 5.8827 |
| (0.125, −0.333, 0.5) | 3.5370 | 3.7283 | 3.8744 | 6.0560 | 6.2152 | 6.2571 |
| (0.375, −0.167, 0.5) | 3.4275 | 3.6872 | 3.8744 | 6.0162 | 6.1249 | 6.1888 |
| (0.375, −0.167, 0.25) | 3.4257 | 3.6858 | 3.8743 | 6.0120 | 6.1426 | 6.1928 |
| (0.375, −0.167, −0.25) | 3.4260 | 3.6860 | 3.8742 | 6.0111 | 6.1391 | 6.1876 |
| (0.375, −0.167, 0) | 3.4242 | 3.6845 | 3.8741 | 6.0079 | 6.1559 | 6.1944 |
| (0, 0.167, 0.25) | 3.6761 | 3.7722 | 3.8708 | 5.8765 | 5.8973 | 5.9176 |
| (0, 0.167, 0.5) | 3.6750 | 3.7861 | 3.8667 | 5.8757 | 5.8944 | 5.9145 |
| (0.375, 0.5, 0) | 3.4422 | 3.7299 | 3.8646 | 5.9557 | 6.0055 | 6.0259 |
| (0, 0.167, 0) | 3.6705 | 3.7755 | 3.8625 | 5.8755 | 5.8971 | 5.9112 |
| (0.375, 0.5, −0.25) | 3.4433 | 3.7311 | 3.8620 | 5.9397 | 6.0093 | 6.0292 |
| (0.375, −0.333, 0) | 3.4449 | 3.7015 | 3.8600 | 5.9789 | 6.0528 | 6.0893 |
| (0.375, 0.167, 0.25) | 3.4432 | 3.7471 | 3.8595 | 5.9933 | 6.1074 | 6.1644 |
| (0.375, −0.333, −0.25) | 3.4450 | 3.7024 | 3.8595 | 5.9642 | 6.0522 | 6.0940 |
| (0.375, 0.5, 0.25) | 3.4431 | 3.7357 | 3.8594 | 5.9562 | 6.0071 | 6.0250 |
| (0.375, 0.167, 0.5) | 3.4438 | 3.7448 | 3.8592 | 5.9898 | 6.0927 | 6.1786 |
| (0.375, 0.167, 0) | 3.4428 | 3.7463 | 3.8590 | 5.9932 | 6.1199 | 6.1713 |
| (0.375, 0.167, −0.25) | 3.4435 | 3.7440 | 3.8587 | 5.9898 | 6.1022 | 6.1845 |
| (0.375, −0.333, 0.25) | 3.4457 | 3.7033 | 3.8585 | 5.9795 | 6.0539 | 6.0842 |
| (0.375, −0.333, 0.5) | 3.4459 | 3.7042 | 3.8580 | 5.9637 | 6.0559 | 6.0895 |
| (0, 0.167, −0.25) | 3.6696 | 3.7909 | 3.8569 | 5.8760 | 5.8922 | 5.9123 |
| (0.375, 0.333, 0) | 3.4442 | 3.7498 | 3.8566 | 5.9910 | 6.0307 | 6.0630 |
| (0.375, 0.5, 0.5) | 3.4442 | 3.7372 | 3.8565 | 5.9381 | 6.0123 | 6.0277 |
| (0.375, 0.333, 0.25) | 3.4444 | 3.7540 | 3.8530 | 5.9958 | 6.0231 | 6.0576 |
| (0.375, 0.333, −0.25) | 3.4449 | 3.7515 | 3.8525 | 5.9786 | 6.0230 | 6.0708 |
| (0.125, −0.167, −0.25) | 3.6137 | 3.7484 | 3.8494 | 5.9925 | 6.0638 | 6.0755 |
| (0.375, 0.333, 0.5) | 3.4451 | 3.7560 | 3.8487 | 5.9798 | 6.0180 | 6.0674 |
| (0.125, −0.167, 0) | 3.6217 | 3.7352 | 3.8476 | 5.9886 | 6.0558 | 6.0751 |
| (0.125, 0.333, 0.25) | 3.4813 | 3.6885 | 3.8469 | 6.0951 | 6.1924 | 6.2443 |
| (0.125, 0.333, 0) | 3.4891 | 3.6862 | 3.8460 | 6.0787 | 6.2010 | 6.2525 |
| (0.125, 0.333, 0.5) | 3.4828 | 3.6991 | 3.8448 | 6.0746 | 6.2281 | 6.2395 |
| (0.125, 0, −0.25) | 3.6475 | 3.7087 | 3.8444 | 5.9381 | 5.9503 | 5.9858 |
| (0.125, 0.333, −0.25) | 3.4902 | 3.6972 | 3.8438 | 6.0645 | 6.2229 | 6.2514 |
| (0.125, 0, 0.5) | 3.6511 | 3.7093 | 3.8425 | 5.9334 | 5.9499 | 5.9850 |
| (0.125, −0.167, 0.5) | 3.6134 | 3.7653 | 3.8375 | 5.9789 | 6.0617 | 6.0680 |
| (0.125, −0.167, 0.25) | 3.6207 | 3.7521 | 3.8364 | 5.9737 | 6.0561 | 6.0701 |
| (0.125, 0, 0) | 3.6508 | 3.7120 | 3.8325 | 5.9329 | 5.9484 | 5.9868 |
| (0.125, 0, 0.25) | 3.6541 | 3.7134 | 3.8301 | 5.9271 | 5.9506 | 5.9848 |
| (0.125, 0.167, 0.5) | 3.5720 | 3.7317 | 3.8190 | 5.9784 | 6.0426 | 6.0837 |
| (0.125, 0.167, 0.25) | 3.5723 | 3.7282 | 3.8133 | 5.9785 | 6.0421 | 6.0857 |
| (0.125, 0.167, −0.25) | 3.5703 | 3.7415 | 3.8113 | 5.9781 | 6.0443 | 6.0859 |
| (0.125, 0.167, 0) | 3.5706 | 3.7384 | 3.8052 | 5.9795 | 6.0411 | 6.0862 |
| (0.25, 0.5, −0.25) | 3.3906 | 3.6941 | 3.8001 | 6.1301 | 6.1834 | 6.2533 |
| (0.25, 0.5, 0) | 3.3870 | 3.6955 | 3.7981 | 6.1489 | 6.1561 | 6.2522 |
| (0.25, 0.5, 0.5) | 3.3894 | 3.6954 | 3.7974 | 6.1077 | 6.1894 | 6.2638 |
| (0.25, 0.5, 0.25) | 3.3856 | 3.6968 | 3.7953 | 6.1138 | 6.1726 | 6.2633 |
| (0.25, −0.333, 0.25) | 3.5057 | 3.7056 | 3.7896 | 6.1015 | 6.2290 | 6.2821 |
| (0.25, −0.333, 0) | 3.5011 | 3.7102 | 3.7884 | 6.1411 | 6.2129 | 6.2682 |
| (0.25, −0.333, 0.5) | 3.5039 | 3.7134 | 3.7868 | 6.0890 | 6.2361 | 6.3000 |
| (0.25, −0.333, −0.25) | 3.4996 | 3.7181 | 3.7853 | 6.1170 | 6.2306 | 6.2821 |
| (0.25, 0.333, 0) | 3.4917 | 3.6719 | 3.7732 | 6.1260 | 6.2134 | 6.2719 |
| (0.25, 0.333, −0.25) | 3.4934 | 3.6761 | 3.7729 | 6.1204 | 6.2362 | 6.2800 |
| (0.25, 0.333, 0.25) | 3.4843 | 3.6715 | 3.7722 | 6.1354 | 6.1827 | 6.2768 |
| (0.25, 0.333, 0.5) | 3.4866 | 3.6756 | 3.7719 | 6.1229 | 6.2136 | 6.2867 |
| (0.25, −0.167, 0) | 3.5903 | 3.7202 | 3.7605 | 6.1624 | 6.2409 | 6.2627 |
| (0.25, −0.167, 0.25) | 3.6005 | 3.7154 | 3.7590 | 6.1371 | 6.2347 | 6.2669 |
| (0.25, −0.167, −0.25) | 3.5972 | 3.7319 | 3.7524 | 6.1392 | 6.2486 | 6.2937 |
| (0.25, −0.167, 0.5) | 3.6067 | 3.7272 | 3.7511 | 6.1224 | 6.2413 | 6.2800 |
| (0.25, 0.167, 0.5) | 3.5790 | 3.6768 | 3.7432 | 6.1447 | 6.2295 | 6.2816 |
| (0.25, 0, −0.25) | 3.6107 | 3.7177 | 3.7428 | 6.1578 | 6.2310 | 6.2642 |
| (0.25, 0.167, 0.25) | 3.5849 | 3.6704 | 3.7404 | 6.1478 | 6.2122 | 6.2741 |
| (0.25, 0, 0) | 3.6118 | 3.7145 | 3.7391 | 6.1612 | 6.2139 | 6.2696 |
| (0.25, 0, 0.5) | 3.6238 | 3.7134 | 3.7383 | 6.1556 | 6.2189 | 6.2472 |
| (0.25, 0.167, −0.25) | 3.5744 | 3.6893 | 3.7375 | 6.1460 | 6.2431 | 6.2813 |
| (0.25, 0, 0.25) | 3.6263 | 3.7078 | 3.7356 | 6.1522 | 6.2180 | 6.2439 |
| (0.25, 0.167, 0) | 3.5795 | 3.6840 | 3.7346 | 6.1497 | 6.2285 | 6.2667 |

BoltzTraP2 returned 3.9572 eV for the valence band's top and 5.7497 eV for the conduction band's bottom. Their difference is a gap of 1.793 eV, against 1.789 eV in the run that relaxed the cell, which had rVV10 and other settings. A semilocal gap is too narrow, and a hybrid functional widens it by mixing in exact exchange. In separate runs in our DFT code, the dielectric-dependent hybrid of r²SCAN made this state's gap 0.690 eV wider than r²SCAN did, so for transport the two sides were moved that much further apart. That matters only for carriers that heat excites across it, and leaves the masses as they are.

A series can swing between its points, so 40 further k-points beside the edges were calculated and kept out of the fit:

| k | V1 calculated | V1 fitted | C1 calculated | C1 fitted |
| --- | --- | --- | --- | --- |
| (0.004, −0.012, −0.011) | 3.8681 | 3.8680 | 5.7505 | 5.7506 |
| (−0.02, −0.009, 0.028) | 3.8674 | 3.8672 | 5.7532 | 5.7554 |
| (−0.012, 0.032, −0.071) | 3.8676 | 3.8676 | 5.7578 | 5.7558 |
| (−0.051, 0.059, 0.057) | 3.8669 | 3.8674 | 5.8070 | 5.7984 |
| (0.004, −0.012, 0.239) | 3.8751 | 3.8752 | 5.7515 | 5.7509 |
| (−0.02, −0.009, 0.278) | 3.8778 | 3.8777 | 5.7532 | 5.7552 |
| (−0.012, 0.032, 0.179) | 3.8744 | 3.8744 | 5.7577 | 5.7557 |
| (−0.051, 0.059, 0.307) | 3.8775 | 3.8774 | 5.8072 | 5.7992 |
| (0.004, −0.012, 0.489) | 3.8842 | 3.8841 | 5.7506 | 5.7504 |
| (−0.02, −0.009, −0.472) | 3.8829 | 3.8828 | 5.7534 | 5.7554 |
| (−0.012, 0.032, 0.429) | 3.8835 | 3.8835 | 5.7579 | 5.7558 |
| (−0.051, 0.059, −0.443) | 3.8743 | 3.8738 | 5.8065 | 5.7991 |
| (0.004, 0.155, −0.011) | 3.8614 | 3.8611 | 5.8594 | 5.8608 |
| (−0.02, 0.158, 0.028) | 3.8665 | 3.8670 | 5.8737 | 5.8670 |
| (−0.012, 0.199, −0.071) | 3.8640 | 3.8649 | 5.9215 | 5.9121 |
| (−0.051, 0.226, 0.057) | 3.8764 | 3.8805 | 5.9656 | 5.9566 |
| (0.004, 0.488, −0.011) | 3.9389 | 3.9389 | 6.1146 | 6.1151 |
| (−0.02, 0.491, 0.028) | 3.9380 | 3.9385 | 6.1169 | 6.1161 |
| (−0.012, −0.468, −0.071) | 3.9368 | 3.9370 | 6.1180 | 6.1131 |
| (−0.051, −0.441, 0.057) | 3.9230 | 3.9244 | 6.1008 | 6.1049 |
| (0.004, 0.488, 0.239) | 3.9384 | 3.9383 | 6.1074 | 6.1056 |
| (−0.02, 0.491, 0.278) | 3.9374 | 3.9377 | 6.1052 | 6.1042 |
| (−0.012, −0.468, 0.179) | 3.9365 | 3.9367 | 6.0952 | 6.1001 |
| (−0.051, −0.441, 0.307) | 3.9222 | 3.9228 | 6.0865 | 6.0898 |
| (−0.496, −0.012, −0.011) | 3.9563 | 3.9563 | 6.0800 | 6.0802 |
| (0.48, −0.009, 0.028) | 3.9546 | 3.9553 | 6.0698 | 6.0741 |
| (0.488, 0.032, −0.071) | 3.9546 | 3.9548 | 6.0700 | 6.0754 |
| (0.449, 0.059, 0.057) | 3.9391 | 3.9415 | 6.0164 | 6.0340 |
| (−0.496, −0.012, 0.239) | 3.9566 | 3.9567 | 6.0707 | 6.0727 |
| (0.48, −0.009, 0.278) | 3.9550 | 3.9557 | 6.0672 | 6.0644 |
| (0.488, 0.032, 0.179) | 3.9548 | 3.9550 | 6.0713 | 6.0686 |
| (0.449, 0.059, 0.307) | 3.9395 | 3.9420 | 6.0157 | 6.0242 |
| (−0.496, −0.012, 0.489) | 3.9570 | 3.9570 | 6.0643 | 6.0639 |
| (0.48, −0.009, −0.472) | 3.9554 | 3.9561 | 6.0568 | 6.0595 |
| (0.488, 0.032, 0.429) | 3.9552 | 3.9555 | 6.0601 | 6.0588 |
| (0.449, 0.059, −0.443) | 3.9398 | 3.9423 | 6.0059 | 6.0257 |
| (−0.496, 0.488, 0.489) | 3.8898 | 3.8899 | 5.8688 | 5.8690 |
| (0.48, 0.491, −0.472) | 3.8892 | 3.8894 | 5.8705 | 5.8704 |
| (0.488, −0.468, 0.429) | 3.8903 | 3.8904 | 5.8728 | 5.8725 |
| (0.449, −0.441, −0.443) | 3.8871 | 3.8876 | 5.8821 | 5.8801 |

Over all the bands, weighted by how near each level is to its edge, the root mean square miss is 2.7 meV. The series doesn't overshoot the calculated edges.

### Valleys and band edges

A valley is a minimum of a band's distance from the gap. Minima with a barrier of under 15 meV between them count as one valley, which is placed at a point of symmetry if it holds one, and its depth is that of its lowest point. These lie within 0.3 eV of their edge. Copies are those that symmetry makes, less any that are joined in that way, and more copies or bands hold more carriers at the same energy.

| Carriers | k | Depth (eV) | Copies | Bands |
| --- | --- | --- | --- | --- |
| holes | (0.5, 0, 0.5) | 0.000 | 1 | 1 |
| holes | (0, 0.5, 0) | 0.018 | 1 | 1 |
| holes | (0.014, −0.229, 0.417) | 0.150 | 2 | 1 |
| holes | (0.403, 0.312, 0.417) | 0.197 | 2 | 1 |
| holes | (0, 0, 0) | 0.206 | 1 | 1 |
| holes | (0, 0, 0) | 0.232 | 1 | 1 |
| electrons | (0, 0, 0.5) | 0.000 | 1 | 2 |
| electrons | (0, 0, 0) | 0.091 | 1 | 1 |
| electrons | (0.5, 0.5, 0.5) | 0.119 | 1 | 1 |
| electrons | (0.5, 0.5, 0) | 0.165 | 1 | 1 |
| electrons | (0.5, 0.5, 0.5) | 0.179 | 1 | 1 |
| electrons | (0, 0, 0.5) | 0.191 | 1 | 1 |
| electrons | (0.5, 0.5, 0) | 0.245 | 1 | 1 |

The highest valence band is 0.22 eV wide among the calculated points, and the lowest conduction band 0.41 eV.

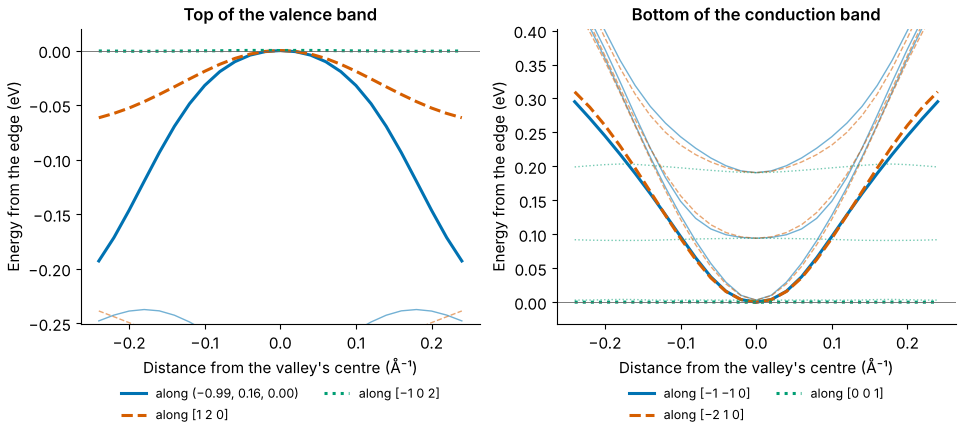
The interpolated bands of SbWS4F (S7) near each edge, in r²SCAN, along the three principal axes of that side's conductivity. Thick lines are the band at the edge, and thin ones any of the next three that come into view. The two panels have their own scales.

The band at the holes' edge, in eV from that edge, through k = (0.5, 0, 0.5):

| Distance (Å⁻¹) | Along (−0.99, 0.16, 0.00) | Along [1 2 0] | Along [−1 0 2] |
| --- | --- | --- | --- |
| −0.24 | −0.1928 | −0.0616 | −0.0004 |
| −0.22 | −0.1714 | −0.0576 | −0.0005 |
| −0.20 | −0.1464 | −0.0527 | −0.0006 |
| −0.18 | −0.1198 | −0.0468 | −0.0007 |
| −0.16 | −0.0935 | −0.0402 | −0.0006 |
| −0.14 | −0.0694 | −0.0332 | −0.0005 |
| −0.12 | −0.0487 | −0.0260 | −0.0004 |
| −0.10 | −0.0320 | −0.0190 | −0.0003 |
| −0.08 | −0.0193 | −0.0126 | −0.0002 |
| −0.06 | −0.0102 | −0.0072 | 0.0000 |
| −0.04 | −0.0042 | −0.0032 | 0.0001 |
| −0.02 | −0.0010 | −0.0008 | 0.0001 |
| 0.00 | 0.0000 | 0.0000 | 0.0000 |
| 0.02 | −0.0010 | −0.0008 | 0.0001 |
| 0.04 | −0.0042 | −0.0032 | 0.0001 |
| 0.06 | −0.0102 | −0.0072 | 0.0000 |
| 0.08 | −0.0193 | −0.0126 | −0.0002 |
| 0.10 | −0.0320 | −0.0190 | −0.0003 |
| 0.12 | −0.0487 | −0.0260 | −0.0004 |
| 0.14 | −0.0694 | −0.0332 | −0.0005 |
| 0.16 | −0.0935 | −0.0402 | −0.0006 |
| 0.18 | −0.1198 | −0.0468 | −0.0007 |
| 0.20 | −0.1464 | −0.0527 | −0.0006 |
| 0.22 | −0.1714 | −0.0576 | −0.0005 |
| 0.24 | −0.1928 | −0.0616 | −0.0004 |

Its rise is its mean move away from the gap at ±0.04 Å⁻¹, and a parabola has m/mₑ = 3.81 eV Å² × k² over that rise. These masses are the fitted series' at this one point, and the next section's average over all the warm carriers.

| Along | Rise (meV) | Mass (mₑ) |
| --- | --- | --- |
| (−0.99, 0.16, 0.00) | 4.20 | 1.5 |
| [1 2 0] | 3.20 | 1.9 |
| [−1 0 2] | −0.10 | flat |

The band at the electrons' edge, in eV from that edge, through k = (0, 0, 0.5):

| Distance (Å⁻¹) | Along [−1 −1 0] | Along [−2 1 0] | Along [0 0 1] |
| --- | --- | --- | --- |
| −0.24 | 0.2953 | 0.3099 | 0.0001 |
| −0.22 | 0.2708 | 0.2872 | 0.0000 |
| −0.20 | 0.2450 | 0.2604 | 0.0001 |
| −0.18 | 0.2179 | 0.2302 | 0.0002 |
| −0.16 | 0.1896 | 0.1974 | 0.0001 |
| −0.14 | 0.1599 | 0.1629 | 0.0000 |
| −0.12 | 0.1288 | 0.1281 | 0.0001 |
| −0.10 | 0.0968 | 0.0941 | 0.0003 |
| −0.08 | 0.0654 | 0.0628 | 0.0004 |
| −0.06 | 0.0374 | 0.0359 | 0.0003 |
| −0.04 | 0.0162 | 0.0158 | 0.0002 |
| −0.02 | 0.0039 | 0.0038 | 0.0000 |
| 0.00 | 0.0000 | 0.0000 | 0.0000 |
| 0.02 | 0.0039 | 0.0038 | 0.0000 |
| 0.04 | 0.0162 | 0.0158 | 0.0002 |
| 0.06 | 0.0374 | 0.0359 | 0.0003 |
| 0.08 | 0.0654 | 0.0628 | 0.0004 |
| 0.10 | 0.0968 | 0.0941 | 0.0003 |
| 0.12 | 0.1288 | 0.1281 | 0.0001 |
| 0.14 | 0.1599 | 0.1629 | 0.0000 |
| 0.16 | 0.1896 | 0.1974 | 0.0001 |
| 0.18 | 0.2179 | 0.2302 | 0.0002 |
| 0.20 | 0.2450 | 0.2604 | 0.0001 |
| 0.22 | 0.2708 | 0.2872 | 0.0000 |
| 0.24 | 0.2953 | 0.3099 | 0.0001 |

Its rises and masses are found in the same way.

| Along | Rise (meV) | Mass (mₑ) |
| --- | --- | --- |
| [−1 −1 0] | 16.20 | 0.38 |
| [−2 1 0] | 15.80 | 0.39 |
| [0 0 1] | 0.20 | flat |

### Effective masses

The mass that counts for conduction averages over every valley and band that the carriers occupy. With one time τ between collisions, σ = ne²τ/m, so the calculated σ/τ and n give the tensor 1/m without any knowledge of τ.

For holes at 300 K, BoltzTraP2 returned these densities and conductivities, with σ/τ in 10¹⁶ S/(m s):

| Fermi level into the band (eV) | Holes per cm³ | xx | xy | xz | yy | yz | zz |
| --- | --- | --- | --- | --- | --- | --- | --- |
| −0.250 | 1.06×10¹⁶ | 0.0222 | −0.0021 | 0.0000 | 0.0096 | 0.0001 | 0.0001 |
| −0.230 | 2.30×10¹⁶ | 0.0481 | −0.0045 | 0.0000 | 0.0208 | 0.0001 | 0.0003 |
| −0.210 | 4.98×10¹⁶ | 0.1042 | −0.0098 | 0.0000 | 0.0451 | 0.0003 | 0.0005 |
| −0.190 | 1.08×10¹⁷ | 0.2259 | −0.0212 | 0.0000 | 0.0978 | 0.0006 | 0.0012 |
| −0.170 | 2.34×10¹⁷ | 0.4895 | −0.0460 | 0.0000 | 0.2120 | 0.0012 | 0.0026 |
| −0.150 | 5.06×10¹⁷ | 1.0603 | −0.0997 | 0.0001 | 0.4591 | 0.0027 | 0.0055 |
| −0.130 | 1.10×10¹⁸ | 2.2953 | −0.2157 | 0.0001 | 0.9932 | 0.0058 | 0.0120 |
| −0.110 | 2.37×10¹⁸ | 4.9608 | −0.4656 | 0.0003 | 2.1440 | 0.0125 | 0.0260 |
| −0.090 | 5.11×10¹⁸ | 10.6857 | −1.0008 | 0.0006 | 4.6063 | 0.0271 | 0.0561 |
| −0.070 | 1.09×10¹⁹ | 22.8546 | −2.1307 | 0.0010 | 9.7975 | 0.0585 | 0.1211 |
| −0.050 | 2.31×10¹⁹ | 48.1782 | −4.4478 | 0.0011 | 20.4148 | 0.1260 | 0.2596 |
| −0.030 | 4.75×10¹⁹ | 98.7683 | −8.9364 | −0.0021 | 40.8772 | 0.2691 | 0.5501 |
| −0.010 | 9.34×10¹⁹ | 192.9190 | −16.7752 | −0.0203 | 76.3215 | 0.5657 | 1.1405 |

Between those rows, the 1.0×10¹⁷ holes per cm³ of a net doping of 10¹⁷ have this σ/τ, in the same unit:

```
    0.2094    -0.0197     0.0000
   -0.0197     0.0907     0.0005
    0.0000     0.0005     0.0011
```

Dividing by ne²/mₑ = 0.2818, also in that unit, gives 1/m in 1/mₑ:

```
    0.743    -0.070     0.000
   -0.070     0.322     0.002
    0.000     0.002     0.004
```

Its principal masses are 1.3 along (0.99, −0.16, 0.00), 3.2 along [1 2 0] and over 30 along [−1 0 2]. The conductivity mass of grains side by side is their harmonic mean, 2.81 mₑ. The Fermi level lies 0.192 eV from the edge, inside the gap, where one parabolic band of free electrons would hold 1.50×10¹⁶ per cm³. The density-of-states mass is therefore (1.00×10¹⁷/1.50×10¹⁶)^(2/3) = 3.55 mₑ.

With four different tenths of the k-points left out of the fit, though never the two at the edges, the conductivity mass is 2.811, 2.807, 2.816 and 2.806. Its largest change, 0.0090 mₑ, is taken as the error from the sampling.

For electrons at 300 K, BoltzTraP2 returned these densities and conductivities, with σ/τ in 10¹⁶ S/(m s):

| Fermi level into the band (eV) | Electrons per cm³ | xx | xy | xz | yy | yz | zz |
| --- | --- | --- | --- | --- | --- | --- | --- |
| −0.213 | 1.05×10¹⁶ | 0.0816 | 0.0025 | 0.0001 | 0.0830 | 0.0000 | 0.0001 |
| −0.193 | 2.28×10¹⁶ | 0.1768 | 0.0055 | 0.0002 | 0.1799 | 0.0000 | 0.0002 |
| −0.173 | 4.93×10¹⁶ | 0.3831 | 0.0118 | 0.0004 | 0.3899 | −0.0001 | 0.0003 |
| −0.153 | 1.07×10¹⁷ | 0.8299 | 0.0257 | 0.0009 | 0.8446 | −0.0002 | 0.0007 |
| −0.133 | 2.31×10¹⁷ | 1.7961 | 0.0555 | 0.0019 | 1.8280 | −0.0004 | 0.0016 |
| −0.113 | 5.00×10¹⁷ | 3.8803 | 0.1198 | 0.0041 | 3.9496 | −0.0009 | 0.0034 |
| −0.093 | 1.08×10¹⁸ | 8.3506 | 0.2573 | 0.0088 | 8.5014 | −0.0020 | 0.0073 |
| −0.073 | 2.30×10¹⁸ | 17.8252 | 0.5467 | 0.0189 | 18.1546 | −0.0043 | 0.0158 |
| −0.053 | 4.85×10¹⁸ | 37.4212 | 1.1367 | 0.0399 | 38.1450 | −0.0091 | 0.0338 |
| −0.033 | 9.92×10¹⁸ | 76.0741 | 2.2645 | 0.0821 | 77.6721 | −0.0188 | 0.0716 |
| −0.013 | 1.93×10¹⁹ | 146.2660 | 4.1797 | 0.1614 | 149.7570 | −0.0371 | 0.1496 |
| +0.007 | 3.51×10¹⁹ | 259.1780 | 6.8489 | 0.2989 | 266.4120 | −0.0683 | 0.3080 |
| +0.027 | 5.85×10¹⁹ | 417.3270 | 9.5751 | 0.5211 | 430.6820 | −0.1163 | 0.6291 |
| +0.047 | 9.07×10¹⁹ | 615.1700 | 11.0779 | 0.8747 | 635.9080 | −0.1865 | 1.2785 |

Between those rows, the 1.0×10¹⁷ electrons per cm³ of a net doping of 10¹⁷ have this σ/τ, in the same unit:

```
    0.7765     0.0240     0.0008
    0.0240     0.7903    -0.0002
    0.0008    -0.0002     0.0007
```

Dividing by ne²/mₑ = 0.2818, also in that unit, gives 1/m in 1/mₑ:

```
    2.756     0.085     0.003
    0.085     2.805    -0.001
    0.003    -0.001     0.002
```

Its principal masses are 0.35 along [1 1 0], 0.37 along [2 −1 0] and over 30 along [0 0 1]. The conductivity mass of grains side by side is their harmonic mean, 0.539 mₑ. The Fermi level lies 0.154 eV from the edge, inside the gap, where one parabolic band of free electrons would hold 6.42×10¹⁶ per cm³. The density-of-states mass is therefore (1.00×10¹⁷/6.42×10¹⁶)^(2/3) = 1.34 mₑ.

With four different tenths of the k-points left out of the fit, though never the two at the edges, the conductivity mass is 0.5403, 0.5395, 0.5440 and 0.5389. Its largest change, 0.0047 mₑ, is taken as the error from the sampling. BoltzTraP2's four fits and sums, for both carriers, took 30 s on 4 CPUs (Intel Xeon @ 2.80GHz).

Hotter carriers reach further from the edge, where a band is no longer a parabola and other valleys begin:

| Carriers | T (K) | Lightest | Middle | Heaviest | Conductivity mass | Density-of-states mass |
| --- | --- | --- | --- | --- | --- | --- |
| holes | 300 | 1.33 | 3.22 | over 30 | 2.81 | 3.55 |
| holes | 600 | 1.74 | 5.39 | over 30 | 3.92 | 3.44 |
| holes | 900 | 2.31 | 6.23 | over 30 | 5.02 | 3.32 |
| electrons | 300 | 0.349 | 0.372 | over 30 | 0.539 | 1.34 |
| electrons | 600 | 0.491 | 0.508 | over 30 | 0.747 | 1.44 |
| electrons | 900 | 0.661 | 0.733 | over 30 | 1.04 | 1.71 |

### The undoped crystal

A band holds carriers as N = 2(m kT/2πħ²)^(3/2) levels at its edge would, with m the density-of-states mass above. Heat then excites nᵢ = √(N_c N_v) exp(−E_g/2kT) of each kind. The gap is 1.793 + 0.690 = 2.483 eV, with the correction from the dielectric-dependent hybrid of r²SCAN, and is kept at its value for atoms at rest. Hybrids differ in how much exact exchange they mix in, and so in the gap. In the calculation of this polymorph's optics, HSE06 widens it by 2.297 − 1.786 = 0.511 eV. That would multiply nᵢ at 300 K by exp((0.690 − 0.511) eV/2kT), which is about 32, and shows how uncertain nᵢ is.

| T (K) | N_c (per cm³) | N_v (per cm³) | E_g/2kT | nᵢ (per cm³) | Fermi level above the valence top (eV) |
| --- | --- | --- | --- | --- | --- |
| 300 | 3.91×10¹⁹ | 1.68×10²⁰ | 48.01 | 0.114 | 1.260 |
| 600 | 1.23×10²⁰ | 4.53×10²⁰ | 24.01 | 8.84×10⁹ | 1.275 |
| 900 | 2.90×10²⁰ | 7.88×10²⁰ | 16.00 | 5.36×10¹³ | 1.280 |

### The Hall effect

With one kind of carrier alone, a Hall measurement gives n/r in place of the carriers' density n. With one time between collisions, the factor r is 1 for a single parabolic band, and departs from it where bands are warped or where light and heavy carriers conduct together. The sums were taken on a mesh of 99×55×27. For each carrier, S is the sum of v²(−∂f/∂E) along an axis, in 1/mₑ, and A is that of the slopes times the band's curvature in the plane of two axes, in 1/mₑ². For a field along axis 3, r₃ = A₁₂/(S₁S₂), and likewise for the others. None is given where the carriers would have to move along an axis with a mass over 3, since they would hop. A time that changes with energy would raise r. The fit and these sums took 11 s on 16 CPUs (AMD EPYC).

For electrons, axes 1, 2 and 3 lie along [−1 −1 0], [−2 1 0] and [0 0 1].

| T (K) | Per cm³ | S₁ | S₂ | S₃ | A₂₃ | A₁₃ | A₁₂ | r₃ |
| --- | --- | --- | --- | --- | --- | --- | --- | --- |
| 300 | 10¹⁷ | 2.870 | 2.691 | 0.002396 | 0.002158 | 0.003003 | 8.060 | 1.04 |
| 300 | 10¹⁹ | 2.835 | 2.662 | 0.002559 | 0.002064 | 0.003028 | 7.882 | 1.04 |
| 300 | 10²⁰ | 2.463 | 2.365 | 0.005379 | 0.002458 | 0.004870 | 6.137 | 1.05 |
| 600 | 10¹⁷ | 2.019 | 1.987 | 0.009188 | 0.001440 | 0.004705 | 4.688 | 1.17 |
| 600 | 10¹⁹ | 1.997 | 1.970 | 0.009361 | 0.001422 | 0.004749 | 4.603 | 1.17 |
| 600 | 10²⁰ | 1.823 | 1.825 | 0.01078 | 0.001253 | 0.005051 | 3.937 | 1.18 |
| 900 | 10¹⁷ | 1.419 | 1.457 | 0.01231 | −0.001677 | 0.002515 | 2.789 | 1.35 |
| 900 | 10¹⁹ | 1.411 | 1.450 | 0.01236 | −0.001711 | 0.002497 | 2.760 | 1.35 |
| 900 | 10²⁰ | 1.340 | 1.388 | 0.01278 | −0.002021 | 0.002317 | 2.526 | 1.36 |

### Limits

A mass's error bar is its largest change when a tenth of the k-points is left out of the fit. That covers the sampling alone, and not the functional or the model. Along [1 2 0] and [−1 0 2] the holes' mass is over 3, so their motion that way would be by hopping, and band transport's values along it aren't to be believed. Along [0 0 1] the electrons' mass is over 3, so their motion that way would be by hopping, and band transport's values along it aren't to be believed. Spin–orbit coupling is left out of S7, though heavy elements make up much of a band edge in the run that relaxed the cell, so that side's mass is uncertain. No Boltzmann mobility is given. It would need the static permittivity and the elastic constants of this cell from DFT. Whether the crystal can be doped is a question for its defects.

## Thermoelectric transport in SbWS4F (S7)

The bands are VASP's, in r²SCAN, with a Hubbard U where the polymorph has one.

The values are those of state S7, which stands for the polymorph. The bands, and any rates of scattering, are those of the calculation of the carriers.

### From the bands alone

The Seebeck coefficient S is the mean entropy that a carrier takes with it, over its charge. It depends on how the time between collisions changes with energy, and not on its size, so with few carriers, all of one kind, the bands nearly settle it. Rigid bands are filled to each doping. Two simple models show how much it hangs on the scattering: one time for all carriers, and a rate in proportion to the density of states, as sound waves give. σ/τ is the conductivity for each second of that one time. A mean S is tr(σS)/tr σ, in which each direction counts by its conductivity, so off-diagonal terms can put it outside the three entries shown. The second model's rate can turn the sign of S, which is that model's doing and no prediction. Where heat excites about as many carriers as the doping gives, electrons and holes cancel in S, which then hangs on the gap and on the ratio of their times.

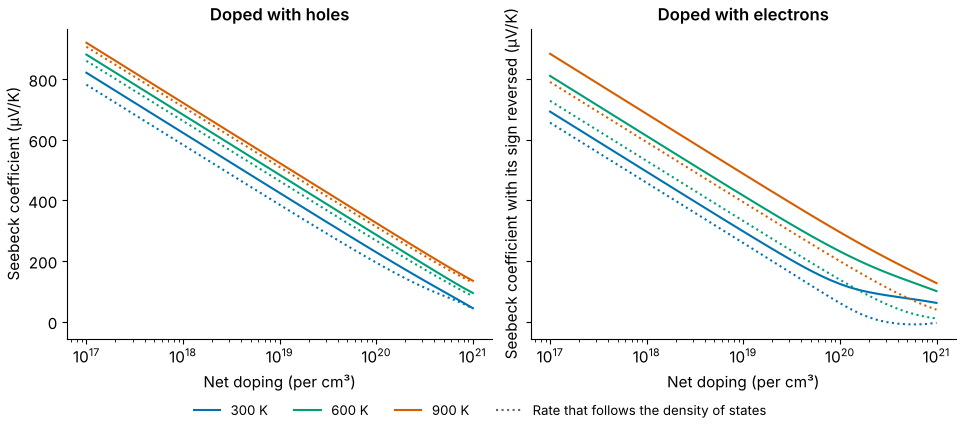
The Seebeck coefficient of SbWS4F (S7) from its bands alone, for grains side by side. Solid lines give every carrier the same time between collisions, and dotted ones a rate of scattering in proportion to the density of states.

With holes, BoltzTraP2's sums give the following, with S in μV/K:

| T (K) | Net doping per cm³ | Fermi level into the band (eV) | S xx | S yy | S zz | Mean S | Mean S in the second model | σ/τ (S/(m s)) |
| --- | --- | --- | --- | --- | --- | --- | --- | --- |
| 300 | 10¹⁷ | −0.192 | +838 | +784 | +920 | +821 | +782 | 1.00×10¹⁵ |
| 300 | 3×10¹⁷ | −0.164 | +743 | +690 | +825 | +727 | +687 | 3.01×10¹⁵ |
| 300 | 10¹⁸ | −0.132 | +639 | +586 | +721 | +623 | +583 | 1.00×10¹⁶ |
| 300 | 3×10¹⁸ | −0.104 | +545 | +491 | +626 | +528 | +489 | 3.01×10¹⁶ |
| 300 | 10¹⁹ | −0.072 | +441 | +387 | +522 | +425 | +386 | 1.00×10¹⁷ |
| 300 | 3×10¹⁹ | −0.043 | +347 | +293 | +425 | +331 | +293 | 2.97×10¹⁷ |
| 300 | 10²⁰ | −0.008 | +245 | +189 | +315 | +229 | +195 | 9.62×10¹⁷ |
| 300 | 3×10²⁰ | +0.031 | +154 | +95 | +203 | +139 | +115 | 2.64×10¹⁸ |
| 300 | 10²¹ | +0.099 | +45 | +42 | +70 | +44 | +43 | 6.44×10¹⁸ |
| 600 | 10¹⁷ | −0.435 | +882 | +881 | +931 | +881 | +860 | 7.19×10¹⁴ |
| 600 | 3×10¹⁷ | −0.379 | +787 | +787 | +837 | +787 | +766 | 2.16×10¹⁵ |
| 600 | 10¹⁸ | −0.316 | +683 | +683 | +733 | +683 | +662 | 7.19×10¹⁵ |
| 600 | 3×10¹⁸ | −0.259 | +588 | +588 | +638 | +588 | +567 | 2.16×10¹⁶ |
| 600 | 10¹⁹ | −0.197 | +485 | +485 | +534 | +484 | +464 | 7.17×10¹⁶ |
| 600 | 3×10¹⁹ | −0.139 | +390 | +391 | +439 | +390 | +370 | 2.14×10¹⁷ |
| 600 | 10²⁰ | −0.074 | +285 | +291 | +333 | +286 | +267 | 6.97×10¹⁷ |
| 600 | 3×10²⁰ | −0.009 | +188 | +208 | +234 | +193 | +177 | 1.96×10¹⁸ |
| 600 | 10²¹ | +0.084 | +75 | +156 | +122 | +94 | +84 | 5.18×10¹⁸ |
| 900 | 10¹⁷ | −0.696 | +906 | +958 | +942 | +920 | +907 | 5.61×10¹⁴ |
| 900 | 3×10¹⁷ | −0.611 | +812 | +864 | +847 | +826 | +812 | 1.68×10¹⁵ |
| 900 | 10¹⁸ | −0.517 | +708 | +760 | +744 | +722 | +709 | 5.61×10¹⁵ |
| 900 | 3×10¹⁸ | −0.432 | +613 | +665 | +649 | +627 | +614 | 1.68×10¹⁶ |
| 900 | 10¹⁹ | −0.338 | +509 | +562 | +545 | +523 | +510 | 5.60×10¹⁶ |
| 900 | 3×10¹⁹ | −0.252 | +415 | +468 | +450 | +429 | +416 | 1.67×10¹⁷ |
| 900 | 10²⁰ | −0.156 | +310 | +367 | +345 | +326 | +313 | 5.48×10¹⁷ |
| 900 | 3×10²⁰ | −0.063 | +214 | +280 | +248 | +232 | +221 | 1.57×10¹⁸ |
| 900 | 10²¹ | +0.057 | +107 | +196 | +135 | +135 | +129 | 4.44×10¹⁸ |

With four different tenths of the k-points left out of the fit, the mean S at 300 K and 10¹⁹ holes per cm³ is +424.5, +424.5, +424.3 and +424.5.

With electrons, BoltzTraP2's sums give the following, with S in μV/K:

| T (K) | Net doping per cm³ | Fermi level into the band (eV) | S xx | S yy | S zz | Mean S | Mean S in the second model | σ/τ (S/(m s)) |
| --- | --- | --- | --- | --- | --- | --- | --- | --- |
| 300 | 10¹⁷ | −0.154 | −692 | −694 | −937 | −693 | −657 | 5.23×10¹⁵ |
| 300 | 3×10¹⁷ | −0.126 | −598 | −599 | −843 | −598 | −562 | 1.57×10¹⁶ |
| 300 | 10¹⁸ | −0.094 | −494 | −495 | −740 | −495 | −458 | 5.22×10¹⁶ |
| 300 | 3×10¹⁸ | −0.065 | −400 | −401 | −646 | −400 | −363 | 1.56×10¹⁷ |
| 300 | 10¹⁹ | −0.032 | −297 | −298 | −547 | −298 | −260 | 5.17×10¹⁷ |
| 300 | 3×10¹⁹ | +0.002 | −207 | −207 | −458 | −207 | −164 | 1.51×10¹⁸ |
| 300 | 10²⁰ | +0.052 | −126 | −122 | −332 | −124 | −61 | 4.54×10¹⁸ |
| 300 | 3×10²⁰ | +0.116 | −92 | −81 | −169 | −87 | +1 | 1.08×10¹⁹ |
| 300 | 10²¹ | +0.201 | −70 | −52 | −86 | −62 | +4 | 2.59×10¹⁹ |
| 600 | 10¹⁷ | −0.368 | −817 | −804 | −966 | −811 | −729 | 3.77×10¹⁵ |
| 600 | 3×10¹⁷ | −0.311 | −723 | −709 | −872 | −716 | −634 | 1.13×10¹⁶ |
| 600 | 10¹⁸ | −0.249 | −619 | −606 | −768 | −613 | −530 | 3.77×10¹⁶ |
| 600 | 3×10¹⁸ | −0.191 | −525 | −511 | −673 | −518 | −436 | 1.13×10¹⁷ |
| 600 | 10¹⁹ | −0.128 | −422 | −408 | −568 | −416 | −332 | 3.73×10¹⁷ |
| 600 | 3×10¹⁹ | −0.069 | −331 | −317 | −471 | −324 | −238 | 1.10×10¹⁸ |
| 600 | 10²⁰ | +0.001 | −240 | −223 | −360 | −232 | −138 | 3.44×10¹⁸ |
| 600 | 3×10²⁰ | +0.076 | −172 | −152 | −255 | −163 | −58 | 8.95×10¹⁸ |
| 600 | 10²¹ | +0.177 | −109 | −90 | −160 | −101 | −11 | 2.27×10¹⁹ |
| 900 | 10¹⁷ | −0.618 | −892 | −874 | −997 | −884 | −791 | 2.71×10¹⁵ |
| 900 | 3×10¹⁷ | −0.533 | −798 | −779 | −903 | −789 | −696 | 8.14×10¹⁵ |
| 900 | 10¹⁸ | −0.440 | −694 | −675 | −799 | −686 | −593 | 2.71×10¹⁶ |
| 900 | 3×10¹⁸ | −0.354 | −599 | −581 | −704 | −591 | −498 | 8.13×10¹⁶ |
| 900 | 10¹⁹ | −0.261 | −496 | −477 | −600 | −488 | −394 | 2.70×10¹⁷ |
| 900 | 3×10¹⁹ | −0.174 | −403 | −384 | −505 | −394 | −301 | 8.01×10¹⁷ |
| 900 | 10²⁰ | −0.076 | −304 | −285 | −400 | −295 | −200 | 2.57×10¹⁸ |
| 900 | 3×10²⁰ | +0.020 | −219 | −200 | −303 | −211 | −114 | 7.08×10¹⁸ |
| 900 | 10²¹ | +0.143 | −134 | −117 | −202 | −127 | −40 | 1.91×10¹⁹ |

With four different tenths of the k-points left out of the fit, the mean S at 300 K and 10¹⁹ electrons per cm³ is −297.8, −297.8, −298.6 and −297.8.

### Limits

The error bar on a Seebeck coefficient from the bands alone is its largest change when a tenth of the k-points is left out of the fit. That covers the sampling alone, and not the functional or the model. Along [1 2 0] and [−1 0 2] the holes' mass is over 3, so their motion that way would be by hopping, and band transport's values along it aren't to be believed. Along [0 0 1] the electrons' mass is over 3, so their motion that way would be by hopping, and band transport's values along it aren't to be believed. Spin–orbit coupling is left out of S7, though heavy elements make up much of a band edge in the run that relaxed the cell, so that side's mass is uncertain. No power factor is given. It would need the static permittivity and the elastic constants of this cell from DFT. The bands are taken as rigid, and as they are at 0 K. Whether the crystal can be doped so far, or survives these temperatures, isn't decided here.
